# Simulated properties of Cs8Na8LiGaCuAgCl20, polymorph S353

The nominal charges in Cs8Na8LiGaCuAgCl20 are Cs +1, Na +1, Li +1, Ga +1, Cu +1, Ag +1 and Cl -1. A structure search gave the polymorphs and their orderings their names. “The learned potential” is the interatomic potential of that search. Our DFT code, like VASP, is a plane-wave DFT code. These logs supplement a report on the compound, whose other calculations supply the inputs that aren't derived here.

S353, an ordered state, as relaxed in r²SCAN+rVV10 with no U, in fractional coordinates:
P1; a 9.161, b 10.051, c 13.672, α 76.7, β 77.1, γ 89.6
Cs 0.784 0.379 0.042
Cs 0.273 0.344 0.748
Cs 0.237 0.547 0.014
Cs 0.739 0.922 0.505
Cs 0.214 0.739 0.279
Cs 0.775 0.203 0.739
Cs 0.267 0.121 0.466
Cs 0.595 0.465 0.400
Na 0.632 0.598 0.769
Na 0.417 0.122 0.010
Na 0.022 0.972 0.982
Na 0.632 0.816 0.973
Na 0.626 0.985 0.223
Na 0.966 0.551 0.575
Na 0.385 0.932 0.765
Na 0.010 0.776 0.756
Li 0.307 0.697 0.549
Ga 0.950 0.248 0.297
Cu 0.118 0.154 0.187
Ag 0.791 0.713 0.166
Cl 0.927 0.501 0.780
Cl 0.125 0.211 0.014
Cl 0.325 0.692 0.725
Cl 0.516 0.372 0.903
Cl 0.710 0.050 0.011
Cl 0.924 0.721 0.970
Cl 0.949 0.498 0.237
Cl 0.332 0.887 0.976
Cl 0.543 0.618 0.149
Cl 0.687 0.197 0.302
Cl 0.912 0.900 0.215
Cl 0.077 0.809 0.539
Cl 0.344 0.081 0.212
Cl 0.481 0.811 0.400
Cl 0.682 0.557 0.587
Cl 0.912 0.258 0.470
Cl 0.101 0.032 0.765
Cl 0.237 0.484 0.505
Cl 0.506 0.149 0.615
Cl 0.692 0.852 0.770
Cs has 7 or 8 Cl at 3.17–3.98 Å; Na has 4 to 6 Cl at 2.55–3.03 Å (uncounted ones from 3.10); Li has 4 Cl at 2.35–2.47 Å; Ga has 3 Cl at 2.34–2.46 Å; Cu has 2 Cl at 2.26–2.29 Å; Ag has 4 Cl at 2.49–2.71 Å; Ga–Cu contacts of 2.26 Å.
By those neighbours, the Cs polyhedra share corners, edges and faces with one another and form a three-dimensional network; the Na polyhedra share corners and edges with one another and form sheets; no two Li share an anion; no two Ga share an anion; no two Cu share an anion; no two Ag share an anion. All the bonds between cations and anions together form a three-dimensional network.

A calculation below may use another cell or other axes, or relax the structure again.

## Charges and bonding of Cs8Na8LiGaCuAgCl20 in polymorph S353

It is one ordered structure, in space group P1.

Bader's analysis divides space at the surfaces across which the electron density has no gradient, so that each nucleus has a basin. The basins were found in the density of all electrons, rebuilt from the projector-augmented waves, with the weights of Yu and Trinkle in critic2. The smooth valence density was then added up in them, since a grid can't resolve the cusps at the nuclei.

The cell has 40 atoms, and these vectors in Å, which fix the axes x, y and z and all fractional coordinates: a₁ = (9.1612, -0.0107, 0.0264); a₂ = (0.0833, 10.0509, 0.0342); a₃ = (3.0171, 3.0809, 12.9741). The density is that of r²SCAN+rVV10 in VASP at 600 eV, on a 2×2×2 mesh of k-points, and is tabulated on a grid of 160×180×240 points.

```
       N       E                     dE             d eps       ncg     rms          rms(c)
DAV:   1    -0.473904241884E+03   -0.47390E+03   -0.87680E+00  3968   0.145E+01    0.563E+00
DAV:   2    -0.473864591160E+03    0.39651E-01   -0.14713E+00  4728   0.871E+00    0.404E+00
DAV:   3    -0.473847140397E+03    0.17451E-01   -0.38993E-01  5464   0.371E+00    0.278E+00
DAV:   4    -0.473841001621E+03    0.61388E-02   -0.11464E-01  5064   0.159E+00    0.176E+00
DAV:   5    -0.473840057784E+03    0.94384E-03   -0.30323E-02  5184   0.111E+00    0.137E+00
DAV:   6    -0.473837991084E+03    0.20667E-02   -0.10885E-02  5000   0.493E-01    0.540E-01
DAV:   7    -0.473837642641E+03    0.34844E-03   -0.36169E-03  5144   0.296E-01    0.224E-01
DAV:   8    -0.473837485091E+03    0.15755E-03   -0.17960E-03  5200   0.170E-01    0.730E-02
DAV:   9    -0.473837554734E+03   -0.69643E-04   -0.37297E-04  4336   0.798E-02    0.669E-02
DAV:  10    -0.473837507708E+03    0.47026E-04   -0.40859E-05  3232   0.380E-02    0.331E-02
DAV:  11    -0.473837500545E+03    0.71638E-05   -0.34407E-05  3264   0.351E-02
   1 F= -.47383750E+03 E0= -.47383750E+03  d E =-.509873E-14
```

This is critic2's table, with the atoms in order of atomic number. Volumes are in bohr³, each of 0.14818 Å³. The last column has the valence electrons in each basin, and the columns cp, ncp and mult, which label the sites, aren't used. Nor are Pop and Lap, the sums of the whole density and its Laplacian, which the cusps spoil.

```
* Integrated atomic properties
# Integrable properties 1 to 4
# Id   cp   ncp   Name  Z   mult     Volume            Pop             Lap          electrons
  1    1    1      Li   3   --   2.59585603E+01  2.09856769E+00 -4.69347824E-01  2.09846844E+00
  2    2    2      Na   11  --   6.58839992E+01  1.00848696E+01  5.49216917E-01  6.13515452E+00
  3    3    3      Na   11  --   6.38636760E+01  1.01339367E+01 -3.24193310E-02  6.13387679E+00
  4    4    4      Na   11  --   6.55009471E+01  1.00846725E+01  2.81437991E-01  6.11774416E+00
  5    5    5      Na   11  --   6.43722457E+01  1.01289057E+01 -8.71626864E-02  6.13315614E+00
  6    6    6      Na   11  --   6.40877604E+01  1.00948001E+01 -2.86527773E-01  6.12823287E+00
  7    7    7      Na   11  --   6.88663522E+01  1.01215636E+01  2.99376784E-01  6.13644771E+00
  8    8    8      Na   11  --   6.62771275E+01  1.00677970E+01 -1.80952954E-01  6.12979109E+00
  9    9    9      Na   11  --   6.47560830E+01  1.00382162E+01 -1.33006486E-01  6.11988630E+00
  10   10   10     Cl   17  --   2.48917258E+02  1.78206613E+01 -1.38988064E-01  7.86382374E+00
  11   11   11     Cl   17  --   2.23785356E+02  1.79725114E+01 -5.78260915E-01  7.77702638E+00
  12   12   12     Cl   17  --   2.64655017E+02  1.80147434E+01  1.89444282E+00  7.88432930E+00
  13   13   13     Cl   17  --   2.50163846E+02  1.77312973E+01 -1.15978889E-01  7.85282222E+00
  14   14   14     Cl   17  --   2.47127763E+02  1.76715673E+01 -9.20623586E-01  7.86404886E+00
  15   15   15     Cl   17  --   2.22000869E+02  1.79621747E+01 -3.82677356E-01  7.80141813E+00
  16   16   16     Cl   17  --   2.27906651E+02  1.76627339E+01 -2.22941303E-02  7.72215509E+00
  17   17   17     Cl   17  --   2.65512534E+02  1.77768022E+01  7.33331232E-01  7.87257852E+00
  18   18   18     Cl   17  --   2.68397773E+02  1.80513803E+01  2.74622454E-02  7.75941501E+00
  19   19   19     Cl   17  --   2.27839070E+02  1.75328279E+01 -7.64247322E-01  7.75543218E+00
  20   20   20     Cl   17  --   2.34362454E+02  1.80393011E+01  9.39256594E-01  7.73803625E+00
  21   21   21     Cl   17  --   2.53706712E+02  1.75749623E+01  5.65816297E-01  7.87258222E+00
  22   22   22     Cl   17  --   2.49724945E+02  1.78687802E+01  5.97627271E-01  7.77625921E+00
  23   23   23     Cl   17  --   2.43069033E+02  1.99124707E+01  8.84100444E-01  7.86569647E+00
  24   24   24     Cl   17  --   2.59107603E+02  1.84059787E+01 -5.68841176E-01  7.85168438E+00
  25   25   25     Cl   17  --   2.41110407E+02  1.75856097E+01  4.16088410E-01  7.72097450E+00
  26   26   26     Cl   17  --   2.65225662E+02  1.76672395E+01  7.08262909E-02  7.86830985E+00
  27   27   27     Cl   17  --   2.62926648E+02  1.81219422E+01 -1.37692267E+00  7.86425358E+00
  28   28   28     Cl   17  --   2.47527119E+02  1.77775690E+01  3.12496603E-03  7.84800598E+00
  29   29   29     Cl   17  --   2.55529982E+02  1.77665681E+01  5.06816521E-01  7.86770594E+00
  30   30   30     Cu   29  --   1.36186168E+02  2.89798824E+01  1.07035019E+00  1.06536276E+01
  31   31   31     Ga   31  --   1.38226399E+02  3.03203422E+01  1.19884881E+00  1.21634496E+01
  32   32   32     Ag   47  --   1.52617182E+02  4.49926035E+01  2.02964475E-01  1.84932681E+01
  33   33   33     Cs   55  --   2.57878196E+02  5.24377813E+01  9.47216644E-01  8.14038748E+00
  34   34   34     Cs   55  --   2.56754508E+02  5.24490067E+01 -4.89085557E-01  8.15169141E+00
  35   35   35     Cs   55  --   2.74695542E+02  5.26150110E+01 -2.53285173E-01  8.13614107E+00
  36   36   36     Cs   55  --   2.58504241E+02  5.71521959E+01 -2.36345525E+00  8.14398338E+00
  37   37   37     Cs   55  --   2.72734280E+02  5.47732318E+01 -3.48550346E-01  8.13618955E+00
  38   38   38     Cs   55  --   2.65685821E+02  5.25143538E+01  2.21347999E-01  8.14236470E+00
  39   39   39     Cs   55  --   2.80927318E+02  5.25977615E+01 -1.34624068E+00  8.13129279E+00
  40   40   40     Cs   55  --   2.47655402E+02  5.47802744E+01 -5.50784731E-01  8.14828782E+00
------------------------------------------------------------------------------------------------
  Sum                            8.05002851E+03  9.75382895E+02 -1.52038382E-11  3.13999999E+02
```

critic2 took 35.8 s, reading the grids included, with 16 threads (Intel(R) Xeon(R) Processor).

The basins hold 314.000 of the cell's 314 valence electrons, and fill 1192.89 of its 1192.89 Å³. An atom's charge is the valence count that the calculation gives it, less the electrons N in its basin. Its radius is that of a sphere of the basin's volume.

| Site | Atoms | Fractional position | Valence | N | Charge (e) | Volume (Å³) | Radius (Å) |
| --- | --- | --- | --- | --- | --- | --- | --- |
| Cs1 | 1 | 0.784 0.379 0.042 | 9 | 8.140 | +0.860 | 38.21 | 2.09 |
| Cs2 | 1 | 0.273 0.344 0.748 | 9 | 8.152 | +0.848 | 38.05 | 2.09 |
| Cs3 | 1 | 0.237 0.547 0.014 | 9 | 8.136 | +0.864 | 40.71 | 2.13 |
| Cs4 | 1 | 0.739 0.922 0.505 | 9 | 8.144 | +0.856 | 38.31 | 2.09 |
| Cs5 | 1 | 0.214 0.739 0.279 | 9 | 8.136 | +0.864 | 40.42 | 2.13 |
| Cs6 | 1 | 0.775 0.203 0.739 | 9 | 8.142 | +0.858 | 39.37 | 2.11 |
| Cs7 | 1 | 0.267 0.121 0.466 | 9 | 8.131 | +0.869 | 41.63 | 2.15 |
| Cs8 | 1 | 0.595 0.465 0.400 | 9 | 8.148 | +0.852 | 36.70 | 2.06 |
| Na1 | 1 | 0.632 0.598 0.769 | 7 | 6.135 | +0.865 | 9.76 | 1.33 |
| Na2 | 1 | 0.417 0.122 0.010 | 7 | 6.134 | +0.866 | 9.46 | 1.31 |
| Na3 | 1 | 0.022 0.972 0.982 | 7 | 6.118 | +0.882 | 9.71 | 1.32 |
| Na4 | 1 | 0.632 0.816 0.973 | 7 | 6.133 | +0.867 | 9.54 | 1.32 |
| Na5 | 1 | 0.626 0.985 0.223 | 7 | 6.128 | +0.872 | 9.50 | 1.31 |
| Na6 | 1 | 0.966 0.551 0.575 | 7 | 6.136 | +0.864 | 10.20 | 1.35 |
| Na7 | 1 | 0.385 0.932 0.765 | 7 | 6.130 | +0.870 | 9.82 | 1.33 |
| Na8 | 1 | 0.010 0.776 0.756 | 7 | 6.120 | +0.880 | 9.60 | 1.32 |
| Li | 1 | 0.307 0.697 0.549 | 3 | 2.099 | +0.901 | 3.85 | 0.97 |
| Ga | 1 | 0.950 0.248 0.297 | 13 | 12.163 | +0.837 | 20.48 | 1.70 |
| Cu | 1 | 0.118 0.154 0.187 | 11 | 10.654 | +0.346 | 20.18 | 1.69 |
| Ag | 1 | 0.791 0.713 0.166 | 19 | 18.493 | +0.507 | 22.62 | 1.75 |
| Cl1 | 1 | 0.927 0.501 0.780 | 7 | 7.864 | -0.864 | 36.89 | 2.07 |
| Cl2 | 1 | 0.125 0.211 0.014 | 7 | 7.777 | -0.777 | 33.16 | 1.99 |
| Cl3 | 1 | 0.325 0.692 0.725 | 7 | 7.884 | -0.884 | 39.22 | 2.11 |
| Cl4 | 1 | 0.516 0.372 0.903 | 7 | 7.853 | -0.853 | 37.07 | 2.07 |
| Cl5 | 1 | 0.710 0.050 0.011 | 7 | 7.864 | -0.864 | 36.62 | 2.06 |
| Cl6 | 1 | 0.924 0.721 0.970 | 7 | 7.801 | -0.801 | 32.90 | 1.99 |
| Cl7 | 1 | 0.949 0.498 0.237 | 7 | 7.722 | -0.722 | 33.77 | 2.01 |
| Cl8 | 1 | 0.332 0.887 0.976 | 7 | 7.873 | -0.873 | 39.34 | 2.11 |
| Cl9 | 1 | 0.543 0.618 0.149 | 7 | 7.759 | -0.759 | 39.77 | 2.12 |
| Cl10 | 1 | 0.687 0.197 0.302 | 7 | 7.755 | -0.755 | 33.76 | 2.00 |
| Cl11 | 1 | 0.912 0.900 0.215 | 7 | 7.738 | -0.738 | 34.73 | 2.02 |
| Cl12 | 1 | 0.077 0.809 0.539 | 7 | 7.873 | -0.873 | 37.60 | 2.08 |
| Cl13 | 1 | 0.344 0.081 0.212 | 7 | 7.776 | -0.776 | 37.01 | 2.07 |
| Cl14 | 1 | 0.481 0.811 0.400 | 7 | 7.866 | -0.866 | 36.02 | 2.05 |
| Cl15 | 1 | 0.682 0.557 0.587 | 7 | 7.852 | -0.852 | 38.40 | 2.09 |
| Cl16 | 1 | 0.912 0.258 0.470 | 7 | 7.721 | -0.721 | 35.73 | 2.04 |
| Cl17 | 1 | 0.101 0.032 0.765 | 7 | 7.868 | -0.868 | 39.30 | 2.11 |
| Cl18 | 1 | 0.237 0.484 0.505 | 7 | 7.864 | -0.864 | 38.96 | 2.10 |
| Cl19 | 1 | 0.506 0.149 0.615 | 7 | 7.848 | -0.848 | 36.68 | 2.06 |
| Cl20 | 1 | 0.692 0.852 0.770 | 7 | 7.868 | -0.868 | 37.87 | 2.08 |

For an error bar the charges were found again in r²SCAN with lighter settings: 500 eV, a 1×1×1 mesh, a grid of 128×144×192 points and no rVV10.

```
* Integrated atomic properties
# Integrable properties 1 to 4
# Id   cp   ncp   Name  Z   mult     Volume            Pop             Lap          electrons
  1    1    1      Li   3   --   2.61420948E+01  2.09796355E+00 -6.01769464E-01  2.09873161E+00
  2    2    2      Na   11  --   6.61265454E+01  1.02309933E+01  4.11345341E-01  6.13487660E+00
  3    3    3      Na   11  --   6.40709142E+01  1.00191761E+01 -2.46319598E-01  6.13337745E+00
  4    4    4      Na   11  --   6.56737437E+01  1.00868940E+01  8.00952638E-01  6.11698948E+00
  5    5    5      Na   11  --   6.45582473E+01  1.00657376E+01 -1.37754569E-01  6.13248863E+00
  6    6    6      Na   11  --   6.42506132E+01  1.03215122E+01 -2.93523520E-01  6.12773339E+00
  7    7    7      Na   11  --   6.90822511E+01  9.98489389E+00 -1.22775117E-01  6.13580763E+00
  8    8    8      Na   11  --   6.64606225E+01  1.01491684E+01 -5.76761098E-01  6.12923568E+00
  9    9    9      Na   11  --   6.49178855E+01  1.01552428E+01 -2.62804266E-01  6.11921230E+00
  10   10   10     Cl   17  --   2.48774458E+02  1.75632542E+01 -1.65599139E-02  7.86564875E+00
  11   11   11     Cl   17  --   2.23682869E+02  1.77925085E+01 -5.41946827E+00  7.77848862E+00
  12   12   12     Cl   17  --   2.64486050E+02  1.75636412E+01  1.21947244E+00  7.88545824E+00
  13   13   13     Cl   17  --   2.49931666E+02  1.74409315E+01 -3.86574671E-01  7.85378426E+00
  14   14   14     Cl   17  --   2.46974031E+02  1.86160035E+01 -3.86542033E-01  7.86512212E+00
  15   15   15     Cl   17  --   2.21879746E+02  1.76321040E+01  1.03047103E-01  7.80381079E+00
  16   16   16     Cl   17  --   2.27670680E+02  1.71696328E+01  1.64902576E-01  7.71776974E+00
  17   17   17     Cl   17  --   2.65429172E+02  1.73567711E+01  1.33586571E-01  7.87437429E+00
  18   18   18     Cl   17  --   2.68369611E+02  1.73085601E+01 -3.15186293E-01  7.76217806E+00
  19   19   19     Cl   17  --   2.27825411E+02  1.83386155E+01 -2.61969852E-01  7.75572488E+00
  20   20   20     Cl   17  --   2.34069498E+02  1.73711185E+01 -7.04843632E-02  7.73427151E+00
  21   21   21     Cl   17  --   2.53601536E+02  1.74106273E+01  9.37495979E-01  7.87469358E+00
  22   22   22     Cl   17  --   2.49649692E+02  1.77427148E+01 -2.30140766E+00  7.77505266E+00
  23   23   23     Cl   17  --   2.42926160E+02  1.75539034E+01 -9.27755542E-01  7.86772547E+00
  24   24   24     Cl   17  --   2.59017007E+02  1.79925297E+01 -9.70435703E-01  7.85388622E+00
  25   25   25     Cl   17  --   2.41056262E+02  1.79158977E+01 -1.74792954E+00  7.72160564E+00
  26   26   26     Cl   17  --   2.65123959E+02  1.77427217E+01  2.03273097E+00  7.87053912E+00
  27   27   27     Cl   17  --   2.62793479E+02  1.78082837E+01  3.88880512E-01  7.86589110E+00
  28   28   28     Cl   17  --   2.47422091E+02  1.76565929E+01  8.75900786E-02  7.85028714E+00
  29   29   29     Cl   17  --   2.55364338E+02  1.74873483E+01 -5.41263636E-01  7.86887154E+00
  30   30   30     Cu   29  --   1.36523481E+02  3.25261302E+01  6.59406672E+00  1.06594147E+01
  31   31   31     Ga   31  --   1.37985899E+02  2.89553416E+01 -9.52730287E-02  1.21598053E+01
  32   32   32     Ag   47  --   1.52967499E+02  4.49420849E+01 -2.15874500E-01  1.84968595E+01
  33   33   33     Cs   55  --   2.57912535E+02  5.18054470E+01  8.52682007E-01  8.13745373E+00
  34   34   34     Cs   55  --   2.56799313E+02  5.21863171E+01  1.80128824E-01  8.14946246E+00
  35   35   35     Cs   55  --   2.74637712E+02  5.17354503E+01  3.51985930E-01  8.13255171E+00
  36   36   36     Cs   55  --   2.58567354E+02  5.22843700E+01  1.04632520E+00  8.14208025E+00
  37   37   37     Cs   55  --   2.72833285E+02  5.12319861E+01  2.11420439E-02  8.13380525E+00
  38   38   38     Cs   55  --   2.65793262E+02  5.37953563E+01 -5.03552935E-01  8.14016619E+00
  39   39   39     Cs   55  --   2.81003674E+02  5.21607508E+01 -1.50382562E+00  8.12818515E+00
  40   40   40     Cs   55  --   2.47673864E+02  6.32987567E+01  2.57947627E+00  8.14658150E+00
------------------------------------------------------------------------------------------------
  Sum                            8.05002851E+03  9.71497333E+02 -1.24651400E-11  3.14000002E+02
```

critic2 took 22.5 s, reading the grids included, with 16 threads (Intel(R) Xeon(R) Processor).

Then they were found with those settings in the hybrid HSE06.

```
       N       E                     dE             d eps       ncg     rms          rms(c)
DAV:   1    -0.166102736789E+03   -0.16610E+03   -0.44188E+00   528   0.109E+01    0.337E+01
DAV:   2    -0.166139124683E+03   -0.36388E-01   -0.43049E-01   528   0.347E+00    0.287E+01
DAV:   3    -0.166133324728E+03    0.58000E-02   -0.56906E-02   624   0.132E+00    0.231E+01
DAV:   4    -0.166132223260E+03    0.11015E-02   -0.99750E-03   464   0.428E-01    0.177E+01
DAV:   5    -0.166131564284E+03    0.65898E-03   -0.25548E-03   368   0.319E-01    0.136E+01
DAV:   6    -0.166131576809E+03   -0.12525E-04   -0.17445E-03   320   0.146E-01    0.103E+01
DAV:   7    -0.166131670758E+03   -0.93950E-04   -0.42599E-04   240   0.770E-02    0.788E+00
DAV:   8    -0.166131764202E+03   -0.93443E-04   -0.30655E-04   240   0.714E-02    0.601E+00
DAV:   9    -0.166131852534E+03   -0.88332E-04   -0.27723E-04   272   0.588E-02    0.460E+00
DAV:  10    -0.166131921436E+03   -0.68902E-04   -0.13969E-04   240   0.522E-02    0.352E+00
DAV:  11    -0.166131972431E+03   -0.50995E-04   -0.96555E-05   240   0.384E-02    0.270E+00
DAV:  12    -0.166132009236E+03   -0.36805E-04   -0.67072E-05   240   0.358E-02    0.207E+00
DAV:  13    -0.166132035448E+03   -0.26212E-04   -0.47322E-05   240   0.279E-02    0.159E+00
DAV:  14    -0.166132054028E+03   -0.18580E-04   -0.34915E-05   240   0.253E-02
   1 F= -.16613205E+03 E0= -.16613205E+03  d E =-.178794E-24
```

```
* Integrated atomic properties
# Integrable properties 1 to 4
# Id   cp   ncp   Name  Z   mult     Volume            Pop             Lap          electrons
  1    1    1      Li   3   --   2.64851443E+01  2.10298149E+00 -5.62712463E-01  2.10362772E+00
  2    2    2      Na   11  --   6.65074323E+01  1.02344274E+01  3.46469904E-01  6.13812188E+00
  3    3    3      Na   11  --   6.44112711E+01  1.00223944E+01 -2.04330545E-01  6.13651733E+00
  4    4    4      Na   11  --   6.60203319E+01  1.00896849E+01  8.43669783E-01  6.11972442E+00
  5    5    5      Na   11  --   6.49158893E+01  1.00690216E+01 -1.10896646E-01  6.13573605E+00
  6    6    6      Na   11  --   6.46126991E+01  1.03242990E+01 -1.84090684E-01  6.13046485E+00
  7    7    7      Na   11  --   6.95309278E+01  9.98879395E+00 -1.44564586E-01  6.13942927E+00
  8    8    8      Na   11  --   6.68142480E+01  1.01525328E+01 -5.62992349E-01  6.13241713E+00
  9    9    9      Na   11  --   6.52375705E+01  1.01581436E+01 -2.06512206E-01  6.12192768E+00
  10   10   10     Cl   17  --   2.48695031E+02  1.75629783E+01  1.61791391E-02  7.86502926E+00
  11   11   11     Cl   17  --   2.23940587E+02  1.77910535E+01 -5.76196543E+00  7.77702054E+00
  12   12   12     Cl   17  --   2.64350308E+02  1.75622998E+01  1.14510621E+00  7.88380328E+00
  13   13   13     Cl   17  --   2.49797641E+02  1.74403500E+01 -3.62726333E-01  7.85311621E+00
  14   14   14     Cl   17  --   2.46889575E+02  1.86149935E+01 -4.71349613E-01  7.86442255E+00
  15   15   15     Cl   17  --   2.21816157E+02  1.76305868E+01  5.73737547E-02  7.80248469E+00
  16   16   16     Cl   17  --   2.28300179E+02  1.71764136E+01  1.67400837E-01  7.72459031E+00
  17   17   17     Cl   17  --   2.65344203E+02  1.73555402E+01  8.40090622E-02  7.87338097E+00
  18   18   18     Cl   17  --   2.68897878E+02  1.73095185E+01 -3.27947511E-01  7.76336932E+00
  19   19   19     Cl   17  --   2.28080391E+02  1.83446889E+01 -1.00585933E-01  7.76194543E+00
  20   20   20     Cl   17  --   2.34597045E+02  1.73728154E+01 -1.43481185E-01  7.73620521E+00
  21   21   21     Cl   17  --   2.53534617E+02  1.74091998E+01  9.06712316E-01  7.87303952E+00
  22   22   22     Cl   17  --   2.50302507E+02  1.77411279E+01 -2.08520581E+00  7.77376543E+00
  23   23   23     Cl   17  --   2.42963989E+02  1.75536464E+01 -1.02063927E+00  7.86735973E+00
  24   24   24     Cl   17  --   2.58990138E+02  1.79915986E+01 -8.73886731E-01  7.85266943E+00
  25   25   25     Cl   17  --   2.41467127E+02  1.79239924E+01 -1.66647376E+00  7.73010043E+00
  26   26   26     Cl   17  --   2.65003832E+02  1.77421586E+01  1.99936738E+00  7.86977637E+00
  27   27   27     Cl   17  --   2.62666957E+02  1.78072782E+01  4.16024666E-01  7.86463009E+00
  28   28   28     Cl   17  --   2.47428472E+02  1.76576801E+01  1.03167616E-01  7.85106300E+00
  29   29   29     Cl   17  --   2.55102530E+02  1.74855014E+01 -5.67898649E-01  7.86690849E+00
  30   30   30     Cu   29  --   1.34349737E+02  3.25384468E+01  6.74875817E+00  1.06720135E+01
  31   31   31     Ga   31  --   1.37364560E+02  2.89256176E+01 -3.16601615E-01  1.21306208E+01
  32   32   32     Ag   47  --   1.51984223E+02  4.49409191E+01 -2.55564699E-01  1.84961035E+01
  33   33   33     Cs   55  --   2.57622457E+02  5.18024939E+01  7.99414080E-01  8.13472876E+00
  34   34   34     Cs   55  --   2.56468631E+02  5.21833235E+01  1.07702024E-01  8.14604452E+00
  35   35   35     Cs   55  --   2.74704286E+02  5.17328205E+01  3.10658899E-01  8.13036850E+00
  36   36   36     Cs   55  --   2.58283286E+02  5.22816707E+01  1.04671343E+00  8.13927422E+00
  37   37   37     Cs   55  --   2.72663535E+02  5.12293885E+01  1.33152161E-02  8.13134166E+00
  38   38   38     Cs   55  --   2.65593994E+02  5.37925939E+01 -5.10806583E-01  8.13729325E+00
  39   39   39     Cs   55  --   2.80977515E+02  5.21584072E+01 -1.21711885E+00  8.12590365E+00
  40   40   40     Cs   55  --   2.47311605E+02  6.32959271E+01  2.54630897E+00  8.14366332E+00
------------------------------------------------------------------------------------------------
  Sum                            8.05002851E+03  9.71497310E+02 -9.97291139E-12  3.14000002E+02
```

The error bar is the root of the sum of the squares of the two changes in each element's mean. It covers the settings and the choice between these two functionals, and not the choice of how to divide space.

| Element | First run (e) | Lighter settings (e) | HSE06 (e) | ± |
| --- | --- | --- | --- | --- |
| Cs | +0.859 | +0.861 | +0.864 | 0.004 |
| Na | +0.871 | +0.871 | +0.868 | 0.003 |
| Li | +0.901 | +0.901 | +0.896 | 0.005 |
| Ga | +0.837 | +0.840 | +0.869 | 0.029 |
| Cu | +0.346 | +0.341 | +0.328 | 0.014 |
| Ag | +0.507 | +0.503 | +0.504 | 0.004 |
| Cl | -0.821 | -0.822 | -0.823 | 0.001 |

Hirshfeld's rule divides space otherwise. It shares the density at each point among the atoms in proportion to their free, neutral densities, and usually gives smaller charges. Here it was applied to the smooth valence density of the first run.

```
* Integrated atomic properties
# Integrable properties 1 to 4
# Id   cp   ncp   Name  Z   mult     Volume            Pop             Lap          electrons
  1    1    1      Li   3   --   1.18067803E+02  2.88462645E+00  1.62458505E+00  2.86547840E+00
  2    2    2      Na   11  --   1.55451147E+02  1.07416379E+01  1.17531577E+00  6.78731835E+00
  3    3    3      Na   11  --   1.56387641E+02  1.08016839E+01  1.24153423E+00  6.79646907E+00
  4    4    4      Na   11  --   1.55846414E+02  1.07704722E+01  1.40747913E+00  6.79933356E+00
  5    5    5      Na   11  --   1.52609975E+02  1.07960350E+01  1.27545761E+00  6.79602856E+00
  6    6    6      Na   11  --   1.53289383E+02  1.07769497E+01  1.32719966E+00  6.80595486E+00
  7    7    7      Na   11  --   1.66518203E+02  1.07628610E+01  1.10481996E+00  6.77379303E+00
  8    8    8      Na   11  --   1.60502950E+02  1.07264827E+01  1.21522715E+00  6.78426834E+00
  9    9    9      Na   11  --   1.55354350E+02  1.07124631E+01  1.32141354E+00  6.79060937E+00
  10   10   10     Cl   17  --   1.68473333E+02  1.72116939E+01 -1.34330085E+00  7.25907282E+00
  11   11   11     Cl   17  --   1.58821227E+02  1.73934253E+01 -1.10379837E+00  7.19994061E+00
  12   12   12     Cl   17  --   1.69369473E+02  1.73420723E+01 -1.46280979E+00  7.21779441E+00
  13   13   13     Cl   17  --   1.68237373E+02  1.71516976E+01 -1.27886951E+00  7.27731901E+00
  14   14   14     Cl   17  --   1.65745122E+02  1.70422228E+01 -1.33196723E+00  7.23895501E+00
  15   15   15     Cl   17  --   1.57725755E+02  1.73830833E+01 -1.20021379E+00  7.22656549E+00
  16   16   16     Cl   17  --   1.61536542E+02  1.71234317E+01 -1.14694327E+00  7.18600231E+00
  17   17   17     Cl   17  --   1.70650129E+02  1.71399379E+01 -1.35437039E+00  7.23979497E+00
  18   18   18     Cl   17  --   1.75285874E+02  1.75235968E+01 -1.10721333E+00  7.23566705E+00
  19   19   19     Cl   17  --   1.63438621E+02  1.69571573E+01 -1.25097702E+00  7.18292384E+00
  20   20   20     Cl   17  --   1.63931426E+02  1.75064183E+01 -1.06973271E+00  7.20882022E+00
  21   21   21     Cl   17  --   1.67931456E+02  1.69361970E+01 -1.39280132E+00  7.24035569E+00
  22   22   22     Cl   17  --   1.65308841E+02  1.72957766E+01 -1.03640290E+00  7.20488268E+00
  23   23   23     Cl   17  --   1.68026011E+02  1.93092869E+01 -1.34665306E+00  7.26909692E+00
  24   24   24     Cl   17  --   1.71284286E+02  1.78223445E+01 -1.24291874E+00  7.27198361E+00
  25   25   25     Cl   17  --   1.71149332E+02  1.70310169E+01 -1.18995177E+00  7.16891324E+00
  26   26   26     Cl   17  --   1.74730022E+02  1.70642012E+01 -1.32712369E+00  7.26913456E+00
  27   27   27     Cl   17  --   1.72405283E+02  1.75139342E+01 -1.35005983E+00  7.26213494E+00
  28   28   28     Cl   17  --   1.73027952E+02  1.72368493E+01 -1.25923384E+00  7.31101625E+00
  29   29   29     Cl   17  --   1.66402708E+02  1.71287283E+01 -1.34820191E+00  7.23413011E+00
  30   30   30     Cu   29  --   1.46574498E+02  2.92002536E+01 -2.83033531E-01  1.08820013E+01
  31   31   31     Ga   31  --   1.80897428E+02  3.09791867E+01  1.26307494E+00  1.28201404E+01
  32   32   32     Ag   47  --   1.70994490E+02  4.52488018E+01 -4.98231922E-02  1.87460599E+01
  33   33   33     Cs   55  --   3.44627767E+02  5.30254919E+01  1.64541958E+00  8.72312516E+00
  34   34   34     Cs   55  --   3.36706226E+02  5.30062426E+01  1.52846554E+00  8.70605386E+00
  35   35   35     Cs   55  --   3.62839950E+02  5.31672020E+01  1.52734980E+00  8.68388145E+00
  36   36   36     Cs   55  --   3.44386719E+02  5.77271412E+01  1.58558175E+00  8.71511925E+00
  37   37   37     Cs   55  --   3.68003720E+02  5.53409877E+01  1.56817902E+00  8.70041725E+00
  38   38   38     Cs   55  --   3.46176924E+02  5.30651670E+01  1.54091092E+00  8.68942566E+00
  39   39   39     Cs   55  --   3.76650175E+02  5.31510582E+01  1.47299789E+00  8.68072878E+00
  40   40   40     Cs   55  --   3.44661984E+02  5.53850783E+01  1.65138848E+00  8.74928895E+00
------------------------------------------------------------------------------------------------
  Sum                            8.05002851E+03  9.75382895E+02  5.38045830E-10  3.13999999E+02
```

critic2 took 86.6 s, reading the grids included, with 16 threads (Intel(R) Xeon(R) Processor).

| Element | Valence | Mean N | Hirshfeld charge (e) | Bader charge (e) |
| --- | --- | --- | --- | --- |
| Cs | 9 | 8.706 | +0.294 | +0.859 |
| Na | 7 | 6.792 | +0.208 | +0.871 |
| Li | 3 | 2.865 | +0.135 | +0.901 |
| Ga | 13 | 12.820 | +0.180 | +0.837 |
| Cu | 11 | 10.882 | +0.118 | +0.346 |
| Ag | 19 | 18.746 | +0.254 | +0.507 |
| Cl | 7 | 7.235 | -0.235 | -0.821 |

The nominal charges are oxidation states that were assumed with the composition, and not calculated, so they need not be this structure's. Against them the mean Bader charges are Cs +0.86 for +1 (86%), Na +0.87 for +1 (87%), Li +0.90 for +1 (90%), Ga +0.84 for +1 (84%), Cu +0.35 for +1 (35%), Ag +0.51 for +1 (51%) and Cl -0.82 for -1 (82%).

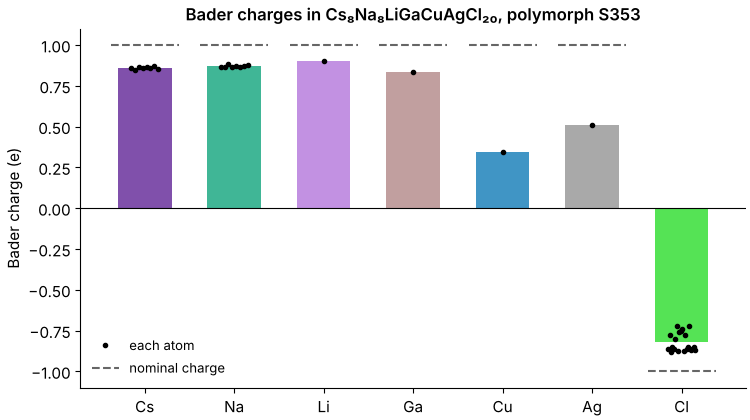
The Bader charge of each atom (dots) and each element's mean (bars), with the assumed nominal charges (dashed).

Neighbours are pairs with no third atom in the sphere that they span, and within 1.2 times either atom's nearest distance, with each distance scaled by the two covalent radii. A contact with under a fifth of the density of the densest one between the same elements is left out, as is one whose line dips twice. Along each pair's straight line the density of all electrons was interpolated, and its least value found. That lies close to the bond critical point of an unbent bond. It is low where closed shells touch, and higher where electrons are shared. Its place divides the distance into two radii.

| Pair | Distance (Å) | In the cell | Least density (e/Å³) | First radius (Å) | Second radius (Å) |
| --- | --- | --- | --- | --- | --- |
| Ga–Cu | 2.264 | 1 | 0.503 | 1.15 | 1.11 |
| Cu–Cl13 | 2.261 | 1 | 0.487 | 1.04 | 1.22 |
| Cu–Cl2 | 2.285 | 1 | 0.464 | 1.05 | 1.23 |
| Ga–Cl16 | 2.339 | 1 | 0.456 | 1.03 | 1.31 |
| Ga–Cl10 | 2.452 | 1 | 0.363 | 1.08 | 1.37 |
| Ga–Cl7 | 2.459 | 1 | 0.353 | 1.08 | 1.38 |
| Ag–Cl11 | 2.493 | 1 | 0.399 | 1.22 | 1.27 |
| Ag–Cl9 | 2.542 | 1 | 0.360 | 1.25 | 1.30 |
| Ag–Cl6 | 2.664 | 1 | 0.280 | 1.31 | 1.36 |
| Ag–Cl7 | 2.705 | 1 | 0.252 | 1.33 | 1.38 |
| Li–Cl14 | 2.350 | 1 | 0.131 | 0.80 | 1.55 |
| Li–Cl12 | 2.395 | 1 | 0.118 | 0.81 | 1.58 |
| Li–Cl3 | 2.441 | 1 | 0.106 | 0.81 | 1.64 |
| Li–Cl18 | 2.469 | 1 | 0.101 | 0.81 | 1.65 |
| Na1–Cl15 | 2.553 | 1 | 0.149 | 1.05 | 1.51 |
| Na6–Cl15 | 2.567 | 1 | 0.146 | 1.05 | 1.51 |
| Na6–Cl18 | 2.596 | 1 | 0.136 | 1.06 | 1.53 |
| Na1–Cl4 | 2.624 | 1 | 0.124 | 1.08 | 1.55 |
| Na1–Cl20 | 2.625 | 1 | 0.126 | 1.08 | 1.55 |
| Na2–Cl13 | 2.635 | 1 | 0.122 | 1.08 | 1.55 |
| Na4–Cl20 | 2.641 | 1 | 0.121 | 1.08 | 1.56 |
| Na2–Cl4 | 2.647 | 1 | 0.118 | 1.09 | 1.56 |
| Na4–Cl5 | 2.656 | 1 | 0.117 | 1.09 | 1.57 |
| Na2–Cl8 | 2.665 | 1 | 0.115 | 1.09 | 1.57 |
| Na6–Cl1 | 2.672 | 1 | 0.114 | 1.10 | 1.58 |
| Na7–Cl19 | 2.673 | 1 | 0.115 | 1.10 | 1.58 |
| Na7–Cl3 | 2.678 | 1 | 0.111 | 1.10 | 1.58 |
| Na6–Cl12 | 2.688 | 1 | 0.109 | 1.10 | 1.59 |
| Na5–Cl14 | 2.707 | 1 | 0.102 | 1.11 | 1.60 |
| Na5–Cl10 | 2.709 | 1 | 0.100 | 1.11 | 1.60 |
| Na4–Cl9 | 2.715 | 1 | 0.103 | 1.11 | 1.60 |
| Na3–Cl6 | 2.735 | 1 | 0.097 | 1.12 | 1.61 |
| Na5–Cl11 | 2.736 | 1 | 0.097 | 1.12 | 1.61 |
| Na3–Cl2 | 2.744 | 1 | 0.093 | 1.13 | 1.62 |
| Na7–Cl8 | 2.745 | 1 | 0.095 | 1.13 | 1.62 |
| Na5–Cl5 | 2.748 | 1 | 0.095 | 1.13 | 1.62 |
| Na8–Cl17 | 2.753 | 1 | 0.093 | 1.13 | 1.62 |
| Na5–Cl13 | 2.775 | 1 | 0.083 | 1.14 | 1.64 |
| Na2–Cl5 | 2.777 | 1 | 0.088 | 1.14 | 1.64 |
| Na8–Cl6 | 2.783 | 1 | 0.083 | 1.14 | 1.64 |
| Na7–Cl17 | 2.784 | 1 | 0.088 | 1.14 | 1.64 |
| Na8–Cl1 | 2.792 | 1 | 0.085 | 1.14 | 1.65 |
| Na2–Cl2 | 2.807 | 1 | 0.082 | 1.15 | 1.66 |
| Na4–Cl8 | 2.821 | 1 | 0.080 | 1.16 | 1.66 |
| Na3–Cl17 | 2.824 | 1 | 0.080 | 1.13 | 1.69 |
| Na8–Cl12 | 2.828 | 1 | 0.078 | 1.16 | 1.67 |
| Na4–Cl6 | 2.835 | 1 | 0.078 | 1.16 | 1.67 |
| Na1–Cl1 | 2.886 | 1 | 0.070 | 1.15 | 1.73 |
| Na3–Cl5 | 2.926 | 1 | 0.061 | 1.17 | 1.76 |
| Na7–Cl20 | 2.929 | 1 | 0.062 | 1.17 | 1.76 |
| Na3–Cl8 | 2.952 | 1 | 0.058 | 1.18 | 1.77 |
| Na8–Cl3 | 2.970 | 1 | 0.057 | 1.19 | 1.78 |
| Na8–Cl20 | 2.977 | 1 | 0.055 | 1.19 | 1.79 |
| Na3–Cl11 | 3.034 | 1 | 0.049 | 1.21 | 1.82 |
| Na1–Cl3 | 3.103 | 1 | 0.043 | 1.24 | 1.86 |
| Cs8–Cl15 | 3.171 | 1 | 0.134 | 1.62 | 1.55 |
| Cs8–Cl18 | 3.295 | 1 | 0.106 | 1.68 | 1.61 |
| Cs8–Cl10 | 3.308 | 1 | 0.103 | 1.69 | 1.62 |
| Cs4–Cl14 | 3.335 | 1 | 0.099 | 1.70 | 1.63 |
| Cs7–Cl19 | 3.358 | 1 | 0.096 | 1.71 | 1.65 |
| Cs3–Cl4 | 3.368 | 1 | 0.094 | 1.72 | 1.65 |
| Cs5–Cl11 | 3.379 | 1 | 0.091 | 1.72 | 1.66 |
| Cs2–Cl18 | 3.387 | 1 | 0.090 | 1.73 | 1.66 |
| Cs4–Cl12 | 3.387 | 1 | 0.088 | 1.73 | 1.66 |
| Cs2–Cl19 | 3.402 | 1 | 0.089 | 1.74 | 1.67 |
| Cs6–Cl19 | 3.405 | 1 | 0.088 | 1.74 | 1.67 |
| Cs5–Cl14 | 3.409 | 1 | 0.087 | 1.74 | 1.67 |
| Cs7–Cl12 | 3.419 | 1 | 0.083 | 1.74 | 1.68 |
| Cs3–Cl8 | 3.420 | 1 | 0.084 | 1.74 | 1.68 |
| Cs1–Cl4 | 3.438 | 1 | 0.081 | 1.75 | 1.68 |
| Cs3–Cl6 | 3.442 | 1 | 0.081 | 1.76 | 1.69 |
| Cs2–Cl17 | 3.453 | 1 | 0.080 | 1.76 | 1.69 |
| Cs2–Cl4 | 3.456 | 1 | 0.080 | 1.76 | 1.69 |
| Cs4–Cl20 | 3.462 | 1 | 0.077 | 1.77 | 1.70 |
| Cs1–Cl1 | 3.464 | 1 | 0.077 | 1.77 | 1.70 |
| Cs2–Cl3 | 3.471 | 1 | 0.077 | 1.77 | 1.70 |
| Cs8–Cl7 | 3.476 | 1 | 0.076 | 1.77 | 1.70 |
| Cs4–Cl19 | 3.477 | 1 | 0.076 | 1.77 | 1.70 |
| Cs6–Cl17 | 3.483 | 1 | 0.075 | 1.78 | 1.71 |
| Cs5–Cl13 | 3.489 | 1 | 0.073 | 1.78 | 1.71 |
| Cs3–Cl7 | 3.500 | 1 | 0.073 | 1.79 | 1.71 |
| Cs7–Cl13 | 3.502 | 1 | 0.070 | 1.79 | 1.72 |
| Cs5–Cl9 | 3.509 | 1 | 0.071 | 1.79 | 1.72 |
| Cs1–Cl6 | 3.514 | 1 | 0.070 | 1.79 | 1.72 |
| Cs1–Cl10 | 3.515 | 1 | 0.071 | 1.79 | 1.72 |
| Cs6–Cl1 | 3.516 | 1 | 0.072 | 1.79 | 1.72 |
| Cs2–Cl1 | 3.517 | 1 | 0.070 | 1.79 | 1.72 |
| Cs7–Cl16 | 3.517 | 1 | 0.070 | 1.79 | 1.72 |
| Cs2–Cl2 | 3.524 | 1 | 0.067 | 1.80 | 1.73 |
| Cs1–Cl5 | 3.525 | 1 | 0.068 | 1.80 | 1.73 |
| Cs6–Cl20 | 3.525 | 1 | 0.068 | 1.80 | 1.73 |
| Cs1–Cl2 | 3.526 | 1 | 0.068 | 1.80 | 1.73 |
| Cs6–Cl16 | 3.534 | 1 | 0.063 | 1.80 | 1.73 |
| Cs3–Cl2 | 3.542 | 1 | 0.067 | 1.81 | 1.74 |
| Cs4–Cl10 | 3.547 | 1 | 0.066 | 1.81 | 1.74 |
| Cs8–Cl9 | 3.558 | 1 | 0.066 | 1.81 | 1.74 |
| Cs5–Cl18 | 3.574 | 1 | 0.064 | 1.82 | 1.75 |
| Cs6–Cl4 | 3.582 | 1 | 0.063 | 1.83 | 1.76 |
| Cs1–Cl9 | 3.583 | 1 | 0.062 | 1.83 | 1.76 |
| Cs4–Cl15 | 3.590 | 1 | 0.062 | 1.83 | 1.76 |
| Cs6–Cl5 | 3.594 | 1 | 0.060 | 1.83 | 1.76 |
| Cs8–Cl14 | 3.619 | 1 | 0.058 | 1.85 | 1.77 |
| Cs4–Cl16 | 3.627 | 1 | 0.058 | 1.85 | 1.78 |
| Cs5–Cl7 | 3.671 | 1 | 0.051 | 1.87 | 1.80 |
| Cs5–Cl12 | 3.718 | 1 | 0.048 | 1.90 | 1.82 |
| Cs8–Cl16 | 3.729 | 1 | 0.046 | 1.90 | 1.83 |
| Cs1–Cl7 | 3.746 | 1 | 0.047 | 1.91 | 1.84 |
| Cs8–Cl19 | 3.750 | 1 | 0.045 | 1.91 | 1.84 |
| Cs3–Cl3 | 3.778 | 1 | 0.043 | 1.93 | 1.85 |
| Cs7–Cl18 | 3.813 | 1 | 0.040 | 1.94 | 1.87 |
| Cs3–Cl9 | 3.836 | 1 | 0.037 | 1.96 | 1.88 |
| Cs7–Cl14 | 3.847 | 1 | 0.038 | 1.96 | 1.89 |
| Cs6–Cl15 | 3.872 | 1 | 0.038 | 1.94 | 1.94 |
| Cs7–Cl17 | 3.910 | 1 | 0.033 | 1.99 | 1.92 |
| Cs5–Cl8 | 3.970 | 1 | 0.030 | 2.02 | 1.95 |
| Cs4–Cl11 | 3.975 | 1 | 0.029 | 2.03 | 1.95 |
| Na2–Cu | 3.291 | 1 | 0.050 | 1.28 | 2.01 |
| Na6–Li | 3.366 | 1 | 0.045 | 1.38 | 1.99 |
| Cs8–Ag | 3.673 | 1 | 0.052 | 1.91 | 1.76 |
| Cs1–Ag | 4.088 | 1 | 0.029 | 2.08 | 2.00 |
| Na4–Ag | 3.253 | 1 | 0.042 | 1.30 | 1.95 |
| Na5–Ag | 3.284 | 1 | 0.038 | 1.31 | 1.97 |
| Na3–Ag | 3.501 | 1 | 0.032 | 1.37 | 2.14 |
| Cs4–Ga | 3.989 | 1 | 0.030 | 2.07 | 1.91 |
| Na2–Na4 | 3.709 | 1 | 0.033 | 2.23 | 1.48 |
| Na6–Na8 | 3.793 | 1 | 0.032 | 2.35 | 1.44 |
| Na7–Na8 | 3.836 | 1 | 0.028 | 2.34 | 1.50 |
| Na1–Na8 | 3.854 | 1 | 0.025 | 2.35 | 1.50 |
| Cs5–Li | 3.893 | 1 | 0.026 | 2.18 | 1.71 |
| Cs2–Li | 3.910 | 1 | 0.024 | 2.23 | 1.68 |
| Cs8–Li | 4.029 | 1 | 0.025 | 2.22 | 1.81 |
| Cs6–Na6 | 3.879 | 1 | 0.015 | 2.33 | 1.55 |
| Cs4–Na5 | 4.117 | 1 | 0.018 | 2.39 | 1.73 |
| Cs5–Na6 | 4.186 | 1 | 0.015 | 2.39 | 1.80 |
| Cs4–Na1 | 4.207 | 1 | 0.019 | 2.31 | 1.89 |
| Cs2–Na7 | 4.225 | 1 | 0.019 | 2.41 | 1.82 |
| Cs1–Na5 | 4.229 | 1 | 0.015 | 2.41 | 1.82 |
| Cs2–Na2 | 4.229 | 1 | 0.017 | 2.41 | 1.82 |
| Cs6–Na1 | 4.245 | 1 | 0.017 | 2.33 | 1.91 |
| Cs4–Na7 | 4.261 | 1 | 0.016 | 2.43 | 1.83 |
| Cs2–Na1 | 4.278 | 1 | 0.017 | 2.40 | 1.88 |
| Cs4–Na6 | 4.278 | 1 | 0.021 | 2.31 | 1.97 |
| Cs6–Na2 | 4.281 | 1 | 0.015 | 2.40 | 1.88 |
| Cs5–Na5 | 4.344 | 1 | 0.018 | 2.39 | 1.95 |
| Cs3–Na4 | 4.384 | 1 | 0.014 | 2.46 | 1.93 |
| Cs1–Cs3 | 4.393 | 1 | 0.015 | 2.20 | 2.20 |
| Cs7–Cs8 | 4.400 | 1 | 0.015 | 2.20 | 2.20 |
| Cs3–Cs5 | 4.456 | 1 | 0.013 | 2.23 | 2.23 |
| Cs2–Cs3 | 4.509 | 1 | 0.013 | 2.25 | 2.25 |

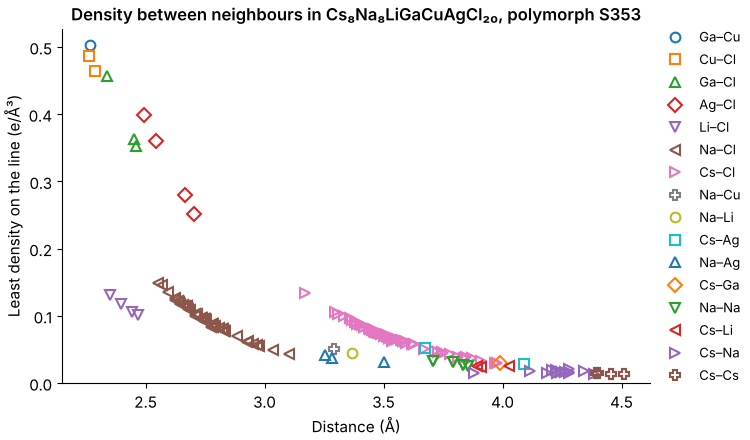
The least electron density on the straight line between each pair of neighbours, against their distance.

This is the density in e/Å³ along the densest contact of each pair of elements, against the share of the way from the first atom to the second.

| Share | Ga–Cu, 2.26 Å | Cu–Cl, 2.26 Å | Ga–Cl, 2.34 Å | Ag–Cl, 2.49 Å | Li–Cl, 2.35 Å | Na–Cl, 2.55 Å | Cs–Cl, 3.17 Å | Na–Cu, 3.29 Å | Na–Li, 3.37 Å | Cs–Ag, 3.67 Å | Na–Ag, 3.25 Å | Cs–Ga, 3.99 Å | Na–Na, 3.71 Å | Cs–Li, 3.89 Å | Cs–Na, 4.28 Å | Cs–Cs, 4.39 Å |
| --- | --- | --- | --- | --- | --- | --- | --- | --- | --- | --- | --- | --- | --- | --- | --- | --- |
| 0.15 | 32.6 | 29.4 | 29.6 | 18.7 | 2.24 | 8.74 | 13.8 | 3.69 | 3.38 | 6.9 | 3.87 | 4.65 | 2.25 | 5.22 | 3.41 | 3.06 |
| 0.20 | 11.4 | 12.1 | 9.96 | 11.4 | 0.745 | 3.23 | 3.58 | 1.01 | 0.902 | 2.06 | 1.08 | 1.6 | 0.534 | 1.72 | 1.31 | 1.22 |
| 0.25 | 4 | 4.61 | 3.39 | 5.51 | 0.283 | 1.19 | 1.62 | 0.296 | 0.26 | 1.07 | 0.316 | 0.822 | 0.143 | 0.88 | 0.637 | 0.578 |
| 0.30 | 1.69 | 1.89 | 1.35 | 2.48 | 0.149 | 0.463 | 0.943 | 0.104 | 0.0931 | 0.57 | 0.107 | 0.399 | 0.0537 | 0.433 | 0.282 | 0.25 |
| 0.35 | 0.939 | 0.921 | 0.704 | 1.17 | 0.132 | 0.216 | 0.541 | 0.0564 | 0.0522 | 0.286 | 0.0515 | 0.183 | 0.0356 | 0.201 | 0.12 | 0.103 |
| 0.40 | 0.662 | 0.578 | 0.497 | 0.628 | 0.165 | 0.151 | 0.302 | 0.0505 | 0.0452 | 0.142 | 0.0417 | 0.0841 | 0.0331 | 0.0924 | 0.0534 | 0.0428 |
| 0.45 | 0.546 | 0.488 | 0.457 | 0.431 | 0.231 | 0.166 | 0.18 | 0.0574 | 0.0461 | 0.0765 | 0.0473 | 0.0435 | 0.0337 | 0.0469 | 0.0292 | 0.0207 |
| 0.50 | 0.504 | 0.529 | 0.509 | 0.403 | 0.335 | 0.233 | 0.135 | 0.0706 | 0.0485 | 0.0537 | 0.0629 | 0.0307 | 0.034 | 0.0303 | 0.0219 | 0.0151 |
| 0.55 | 0.527 | 0.664 | 0.633 | 0.477 | 0.495 | 0.355 | 0.15 | 0.0907 | 0.0502 | 0.057 | 0.0947 | 0.0325 | 0.0335 | 0.026 | 0.0209 | 0.0202 |
| 0.60 | 0.651 | 0.886 | 0.837 | 0.644 | 0.731 | 0.55 | 0.225 | 0.124 | 0.0504 | 0.0871 | 0.16 | 0.0456 | 0.0328 | 0.0268 | 0.0219 | 0.0417 |
| 0.65 | 1 | 1.2 | 1.13 | 0.913 | 1.06 | 0.845 | 0.382 | 0.185 | 0.0493 | 0.166 | 0.305 | 0.0746 | 0.0352 | 0.0294 | 0.0241 | 0.101 |
| 0.70 | 1.96 | 1.58 | 1.51 | 1.29 | 1.47 | 1.25 | 0.671 | 0.329 | 0.0492 | 0.365 | 0.677 | 0.134 | 0.0532 | 0.0327 | 0.0304 | 0.246 |
| 0.75 | 4.64 | 1.96 | 1.89 | 1.72 | 1.89 | 1.73 | 1.14 | 0.747 | 0.06 | 0.942 | 1.71 | 0.271 | 0.142 | 0.0383 | 0.0612 | 0.575 |
| 0.80 | 12.1 | 2.71 | 2.51 | 2.21 | 2.5 | 2.21 | 1.73 | 2.24 | 0.134 | 2.78 | 4.67 | 0.719 | 0.532 | 0.0671 | 0.231 | 1.22 |
| 0.85 | 29.5 | 8.47 | 7.2 | 5.33 | 7.02 | 4.83 | 2.46 | 8.5 | 0.535 | 8.46 | 11.8 | 3.03 | 2.25 | 0.264 | 1.15 | 3.06 |

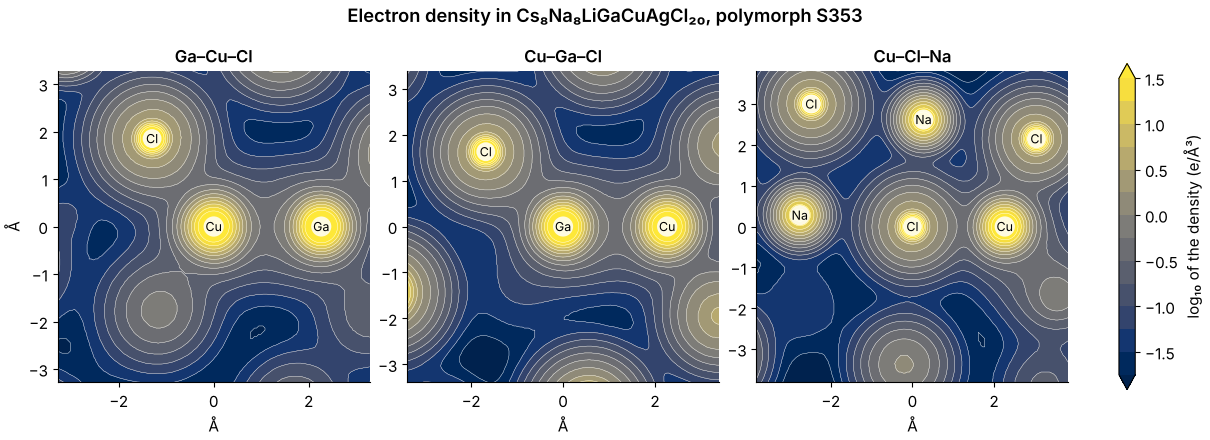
The density of all electrons in planes through Ga–Cu–Cl, Cu–Ga–Cl and Cu–Cl–Na, with contours a quarter of a decade apart. Atoms within 0.35 Å of a plane are labelled.

The electron localisation function, ELF, is near 1 where electrons pair, 0.5 in a uniform gas, and near 0 between closed shells. It was found from the smooth valence orbitals on a grid of 56×60×84 points, so it is only qualitative near a nucleus, and means nothing inside the cores. These are its values along the same lines.

| Share | Ga–Cu | Cu–Cl | Ga–Cl | Ag–Cl | Li–Cl | Na–Cl | Cs–Cl | Na–Cu | Na–Li | Cs–Ag | Na–Ag | Cs–Ga | Na–Na | Cs–Li | Cs–Na | Cs–Cs |
| --- | --- | --- | --- | --- | --- | --- | --- | --- | --- | --- | --- | --- | --- | --- | --- | --- |
| 0.25 | 0.15 | 0.10 | 0.12 | 0.59 | 0.14 | 0.32 | 0.90 | 0.19 | 0.16 | 0.90 | 0.22 | 0.90 | 0.08 | 0.90 | 0.88 | 0.88 |
| 0.30 | 0.25 | 0.15 | 0.17 | 0.48 | 0.02 | 0.20 | 0.89 | 0.03 | 0.02 | 0.87 | 0.04 | 0.84 | 0.01 | 0.84 | 0.79 | 0.80 |
| 0.35 | 0.30 | 0.14 | 0.17 | 0.31 | 0.04 | 0.06 | 0.82 | 0.01 | 0.01 | 0.76 | 0.01 | 0.68 | 0.01 | 0.67 | 0.48 | 0.57 |
| 0.40 | 0.35 | 0.12 | 0.17 | 0.17 | 0.25 | 0.01 | 0.59 | 0.02 | 0.02 | 0.46 | 0.02 | 0.28 | 0.02 | 0.28 | 0.11 | 0.17 |
| 0.45 | 0.44 | 0.19 | 0.32 | 0.13 | 0.62 | 0.15 | 0.21 | 0.04 | 0.03 | 0.11 | 0.04 | 0.05 | 0.03 | 0.05 | 0.02 | 0.02 |
| 0.50 | 0.43 | 0.41 | 0.55 | 0.21 | 0.79 | 0.51 | 0.07 | 0.07 | 0.04 | 0.03 | 0.07 | 0.02 | 0.03 | 0.02 | 0.01 | 0.01 |
| 0.55 | 0.29 | 0.66 | 0.72 | 0.45 | 0.85 | 0.76 | 0.14 | 0.09 | 0.04 | 0.04 | 0.10 | 0.02 | 0.03 | 0.01 | 0.01 | 0.02 |
| 0.60 | 0.21 | 0.80 | 0.81 | 0.70 | 0.87 | 0.85 | 0.45 | 0.11 | 0.04 | 0.10 | 0.15 | 0.06 | 0.02 | 0.02 | 0.01 | 0.15 |
| 0.65 | 0.21 | 0.85 | 0.84 | 0.82 | 0.88 | 0.88 | 0.75 | 0.13 | 0.04 | 0.17 | 0.21 | 0.12 | 0.01 | 0.02 | 0.01 | 0.55 |
| 0.70 | 0.20 | 0.85 | 0.84 | 0.84 | 0.87 | 0.88 | 0.86 | 0.14 | 0.02 | 0.26 | 0.31 | 0.20 | 0.01 | 0.02 | 0.01 | 0.79 |
| 0.75 | 0.13 | 0.80 | 0.80 | 0.82 | 0.83 | 0.86 | 0.88 | 0.19 | 0.01 | 0.38 | 0.46 | 0.18 | 0.08 | 0.01 | 0.01 | 0.88 |

| Pair | Mean ELF where the density is least |
| --- | --- |
| Ga–Cu | 0.41 |
| Cu–Cl | 0.22 |
| Ga–Cl | 0.26 |
| Ag–Cl | 0.15 |
| Li–Cl | 0.03 |
| Na–Cl | 0.02 |
| Cs–Cl | 0.04 |
| Na–Cu | 0.02 |
| Na–Li | 0.02 |
| Cs–Ag | 0.02 |
| Na–Ag | 0.02 |
| Cs–Ga | 0.02 |
| Na–Na | 0.02 |
| Cs–Li | 0.02 |
| Cs–Na | 0.01 |
| Cs–Cs | 0.01 |

Its maxima above 0.6 that lie over 0.45 Å from every nucleus mark bonding pairs, lone pairs, or the closed outer shell of an anion or a cation. One this close to a heavy atom can lie inside its core. In a void with almost no density the function is unreliable. Those over 0.5 Å beyond the nearest atom's covalent radius aren't listed. This is the highest beside each site.

| Nearest site | ELF | Fractional position | Distance (Å) | Next nearest | Its distance (Å) |
| --- | --- | --- | --- | --- | --- |
| Cs7 | 0.91 | 0.214 0.083 0.429 | 0.92 | Cl13 | 2.93 |
| Cs3 | 0.91 | 0.196 0.617 0.036 | 0.87 | Cl8 | 2.86 |
| Cs4 | 0.91 | 0.786 0.950 0.548 | 0.89 | Cl20 | 2.90 |
| Cs2 | 0.91 | 0.304 0.267 0.786 | 0.91 | Cl19 | 3.10 |
| Cs6 | 0.91 | 0.821 0.217 0.786 | 0.87 | Cl1 | 3.00 |
| Cs8 | 0.91 | 0.554 0.533 0.429 | 0.90 | Cl15 | 2.75 |
| Cs5 | 0.91 | 0.286 0.683 0.298 | 0.90 | Cl9 | 2.93 |
| Cs1 | 0.91 | 0.750 0.450 0.000 | 0.91 | Cl4 | 2.95 |
| Cl10 | 0.90 | 0.625 0.233 0.333 | 0.78 | Cs8 | 2.68 |
| Cl16 | 0.90 | 0.857 0.317 0.476 | 0.78 | Ga | 2.66 |
| Cl7 | 0.90 | 0.018 0.517 0.190 | 0.77 | Cs3 | 2.74 |
| Cl13 | 0.90 | 0.357 0.100 0.262 | 0.78 | Cu | 2.62 |
| Cl11 | 0.89 | 0.946 0.867 0.262 | 0.78 | Cs5 | 2.79 |
| Cl2 | 0.89 | 0.089 0.283 0.000 | 0.80 | Cu | 2.65 |
| Cl9 | 0.89 | 0.482 0.633 0.190 | 0.75 | Cs5 | 2.80 |
| Cl6 | 0.89 | 0.964 0.650 0.976 | 0.80 | Cs3 | 2.81 |
| Cl15 | 0.89 | 0.625 0.533 0.560 | 0.78 | Cs8 | 2.50 |
| Cl12 | 0.89 | 0.089 0.883 0.500 | 0.80 | Cs7 | 2.78 |
| Cl18 | 0.89 | 0.286 0.433 0.476 | 0.79 | Cs8 | 2.78 |
| Cl3 | 0.89 | 0.375 0.633 0.750 | 0.81 | Na1 | 2.44 |
| Cl19 | 0.88 | 0.589 0.167 0.607 | 0.76 | Cs6 | 2.83 |
| Cl14 | 0.88 | 0.554 0.767 0.405 | 0.80 | Li | 2.63 |
| Cl17 | 0.88 | 0.089 0.100 0.726 | 0.78 | Cs6 | 3.03 |
| Cl1 | 0.88 | 0.946 0.467 0.833 | 0.79 | Cs1 | 2.85 |
| Cl20 | 0.88 | 0.643 0.900 0.738 | 0.79 | Na7 | 2.34 |
| Cl5 | 0.88 | 0.786 0.083 0.976 | 0.78 | Na3 | 2.44 |
| Cl8 | 0.88 | 0.250 0.867 0.012 | 0.80 | Na3 | 2.41 |
| Cl4 | 0.88 | 0.589 0.367 0.929 | 0.82 | Cs1 | 2.64 |
| Ga | 0.68 | 0.054 0.150 0.310 | 1.37 | Cu | 1.64 |
| Ag | 0.63 | 0.821 0.700 0.131 | 0.54 | Cl6 | 2.15 |

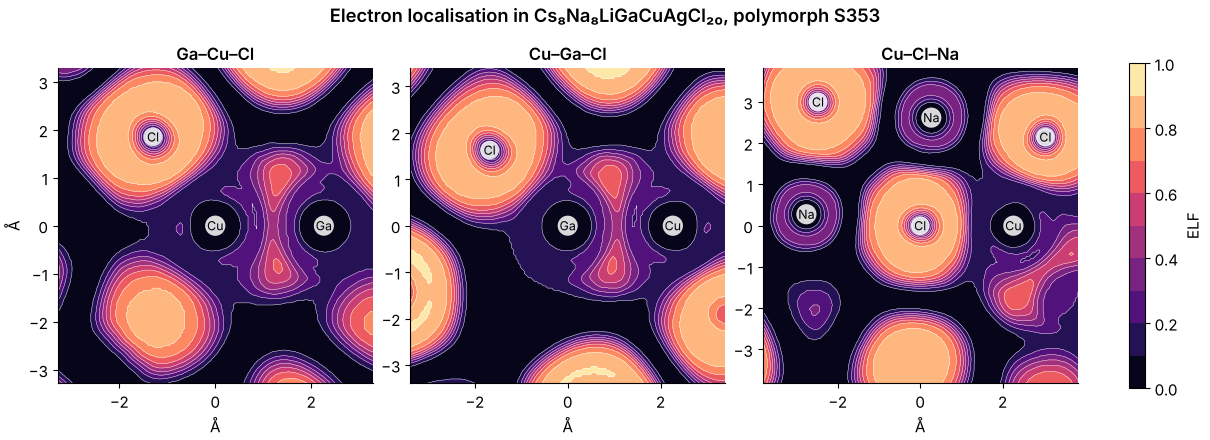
The electron localisation function of the valence electrons in planes through Ga–Cu–Cl, Cu–Ga–Cl and Cu–Cl–Na. Atoms within 0.35 Å of a plane are labelled, and values inside their cores mean nothing. Any specks or ragged edges where the density is low are numerical noise.

VASP averages an electron's electrostatic energy in the smooth density over a small sphere round each nucleus. Between atoms of one element, a lower energy tends to bind the core electrons more tightly. It isn't a core level, which also feels exchange and correlation, and the true shape of the atom's own shells inside its sphere. So calculated core levels can split by more or less. These are VASP's values in eV, with the atoms in order of atomic number.

```
 average (electrostatic) potential at core
       1 -43.5572       2 -51.6277       3 -51.7792       4 -51.7907       5 -51.8082
       6 -51.9092       7 -51.7101       8 -51.6237       9 -51.6002      10-151.0967
      11-151.8460      12-151.3209      13-151.3380      14-151.4417      15-151.4817
      16-152.1343      17-151.4494      18-151.7560      19-151.9504      20-151.6925
      21-151.3648      22-151.7997      23-151.1470      24-150.9456      25-151.9059
      26-151.0083      27-151.2969      28-150.8081      29-151.3562      30 -61.7024
      31-119.0972      32 -96.8801      33 -76.2256      34 -76.0140      35 -76.5604
      36 -76.0028      37 -76.3205      38 -76.1671      39 -76.3050      40 -75.9119
```

| Site | Energy at the core (eV) | Below the element's mean (eV) | Madelung potential of the Bader charges (V) | Of the nominal charges (V) |
| --- | --- | --- | --- | --- |
| Cs1 | -76.226 | +0.04 | -5.88 | -6.73 |
| Cs2 | -76.014 | -0.17 | -6.21 | -7.51 |
| Cs3 | -76.560 | +0.37 | -5.46 | -6.14 |
| Cs4 | -76.003 | -0.19 | -6.22 | -7.58 |
| Cs5 | -76.320 | +0.13 | -5.83 | -6.66 |
| Cs6 | -76.167 | -0.02 | -6.34 | -7.74 |
| Cs7 | -76.305 | +0.12 | -5.99 | -7.15 |
| Cs8 | -75.912 | -0.28 | -6.66 | -8.12 |
| Na1 | -51.628 | -0.10 | -7.95 | -9.41 |
| Na2 | -51.779 | +0.05 | -7.72 | -8.50 |
| Na3 | -51.791 | +0.06 | -8.00 | -8.83 |
| Na4 | -51.808 | +0.08 | -7.47 | -8.47 |
| Na5 | -51.909 | +0.18 | -7.69 | -8.75 |
| Na6 | -51.710 | -0.02 | -7.81 | -9.47 |
| Na7 | -51.624 | -0.11 | -7.97 | -9.36 |
| Na8 | -51.600 | -0.13 | -8.26 | -9.71 |
| Li | -43.557 | 0.00 | -9.20 | -10.61 |
| Ga | -119.097 | 0.00 | -6.64 | -7.27 |
| Cu | -61.702 | 0.00 | -2.62 | -6.01 |
| Ag | -96.880 | 0.00 | -5.00 | -8.25 |
| Cl1 | -151.097 | -0.36 | +6.84 | +7.69 |
| Cl2 | -151.846 | +0.39 | +6.66 | +9.73 |
| Cl3 | -151.321 | -0.14 | +7.31 | +8.04 |
| Cl4 | -151.338 | -0.12 | +7.15 | +8.38 |
| Cl5 | -151.442 | -0.02 | +7.48 | +8.88 |
| Cl6 | -151.482 | +0.02 | +6.64 | +8.57 |
| Cl7 | -152.134 | +0.68 | +6.05 | +8.50 |
| Cl8 | -151.449 | -0.01 | +7.51 | +8.78 |
| Cl9 | -151.756 | +0.30 | +6.28 | +8.57 |
| Cl10 | -151.950 | +0.49 | +6.30 | +7.93 |
| Cl11 | -151.692 | +0.24 | +6.09 | +9.17 |
| Cl12 | -151.365 | -0.09 | +7.53 | +8.39 |
| Cl13 | -151.800 | +0.34 | +6.61 | +9.67 |
| Cl14 | -151.147 | -0.31 | +6.99 | +7.95 |
| Cl15 | -150.946 | -0.51 | +6.49 | +7.25 |
| Cl16 | -151.906 | +0.45 | +5.32 | +6.73 |
| Cl17 | -151.008 | -0.45 | +6.63 | +7.39 |
| Cl18 | -151.297 | -0.16 | +7.04 | +7.75 |
| Cl19 | -150.808 | -0.65 | +5.95 | +6.55 |
| Cl20 | -151.356 | -0.10 | +7.28 | +8.17 |

The Madelung potentials are Ewald sums over point charges at the other nuclei. A higher one binds electrons more tightly, but it leaves out the atom's own charge and the shapes of its neighbours, so it need not follow small shifts. Their energy, E = ½ Σ qV, is -2.81 eV per atom with the Bader charges and -4.08 with the nominal ones.

## Thermal expansion and heat capacity of polymorph S353

The phonons here are calculated in the learned interatomic potential that was used for the structure search.

A harmonic crystal doesn't expand. A real one does because its frequencies change with strain, so that straining it can lower the phonons' free energy at the cost of some elastic energy. Two routes are taken. The first expands to first order about the static structure, which gives every direction. The second finds the least of the free energy over several volumes, which also gives the bulk modulus against temperature, but it keeps the static shape of the cell at each volume. Neither includes the change of frequency that the phonons' own amplitudes bring.

### Polymorph S353

The structure (P1, 40 atoms) was taken from DFT and relaxed again in the learned potential, since phonons need a structure at rest in the forces that are used. Its volume went from 29.822 to 29.949 Å³ per atom, a change of 0.4%, and the furthest that an atom moved within the cell was 0.104 Å. The conventional cell is then a = 9.206, b = 10.039 and c = 13.654 Å, with α = 77.0°, β = 77.3° and γ = 89.4°.

The force constants come from moving each of the 40 atoms of the primitive cell by ±0.02 Å along three axes, in a supercell of 1320 atoms whose shortest repeat is 36.3 Å. On a mesh of 8×8×6 wave vectors, which avoids Γ, the frequencies reach 11.20 THz and average 3.73 THz. The lowest is 0.10 THz, so none is imaginary.

The mesh's modes are spread as follows, per atom of the crystal. Each mode is divided among the elements by their shares of its kinetic energy.

| Frequency (THz) | All | Li | Na | Cl | Cu | Ga | Ag | Cs |
| --- | --- | --- | --- | --- | --- | --- | --- | --- |
| 0.00 to 0.37 | 0.0055 | 0.0000 | 0.0004 | 0.0017 | 0.0002 | 0.0002 | 0.0003 | 0.0026 |
| 0.37 to 0.75 | 0.0725 | 0.0001 | 0.0041 | 0.0191 | 0.0040 | 0.0023 | 0.0048 | 0.0382 |
| 0.75 to 1.12 | 0.1785 | 0.0003 | 0.0075 | 0.0389 | 0.0073 | 0.0044 | 0.0151 | 0.1051 |
| 1.12 to 1.49 | 0.2299 | 0.0003 | 0.0091 | 0.0469 | 0.0067 | 0.0044 | 0.0174 | 0.1451 |
| 1.49 to 1.87 | 0.2447 | 0.0004 | 0.0126 | 0.0586 | 0.0089 | 0.0051 | 0.0127 | 0.1464 |
| 1.87 to 2.24 | 0.1872 | 0.0004 | 0.0235 | 0.0770 | 0.0090 | 0.0069 | 0.0048 | 0.0657 |
| 2.24 to 2.61 | 0.1917 | 0.0005 | 0.0312 | 0.1138 | 0.0060 | 0.0046 | 0.0035 | 0.0321 |
| 2.61 to 2.99 | 0.1956 | 0.0008 | 0.0412 | 0.1255 | 0.0038 | 0.0031 | 0.0015 | 0.0196 |
| 2.99 to 3.36 | 0.2039 | 0.0006 | 0.0403 | 0.1375 | 0.0030 | 0.0055 | 0.0016 | 0.0154 |
| 3.36 to 3.73 | 0.2078 | 0.0006 | 0.0421 | 0.1501 | 0.0014 | 0.0019 | 0.0009 | 0.0109 |
| 3.73 to 4.11 | 0.1819 | 0.0005 | 0.0347 | 0.1313 | 0.0021 | 0.0044 | 0.0024 | 0.0064 |
| 4.11 to 4.48 | 0.1526 | 0.0004 | 0.0271 | 0.1154 | 0.0018 | 0.0021 | 0.0007 | 0.0052 |
| 4.48 to 4.85 | 0.1143 | 0.0004 | 0.0274 | 0.0828 | 0.0003 | 0.0002 | 0.0003 | 0.0028 |
| 4.85 to 5.23 | 0.0931 | 0.0003 | 0.0359 | 0.0546 | 0.0002 | 0.0004 | 0.0007 | 0.0010 |
| 5.23 to 5.60 | 0.1098 | 0.0005 | 0.0394 | 0.0654 | 0.0013 | 0.0017 | 0.0006 | 0.0010 |
| 5.60 to 5.97 | 0.1096 | 0.0003 | 0.0402 | 0.0625 | 0.0024 | 0.0027 | 0.0005 | 0.0010 |
| 5.97 to 6.35 | 0.1156 | 0.0002 | 0.0504 | 0.0584 | 0.0022 | 0.0020 | 0.0018 | 0.0007 |
| 6.35 to 6.72 | 0.0980 | 0.0002 | 0.0412 | 0.0460 | 0.0028 | 0.0046 | 0.0030 | 0.0003 |
| 6.72 to 7.09 | 0.0753 | 0.0003 | 0.0306 | 0.0364 | 0.0029 | 0.0033 | 0.0016 | 0.0002 |
| 7.09 to 7.47 | 0.0324 | 0.0003 | 0.0099 | 0.0176 | 0.0009 | 0.0030 | 0.0007 | 0.0001 |
| 7.47 to 7.84 | 0.0500 | 0.0005 | 0.0173 | 0.0275 | 0.0032 | 0.0014 | 0.0000 | 0.0001 |
| 7.84 to 8.21 | 0.0250 | 0.0006 | 0.0144 | 0.0099 | 0.0001 | 0.0000 | 0.0000 | 0.0001 |
| 8.21 to 8.59 | 0.0236 | 0.0065 | 0.0113 | 0.0057 | 0.0000 | 0.0000 | 0.0000 | 0.0001 |
| 8.59 to 8.96 | 0.0017 | 0.0005 | 0.0008 | 0.0004 | 0.0000 | 0.0000 | 0.0000 | 0.0000 |
| 8.96 to 9.33 | 0.0247 | 0.0161 | 0.0049 | 0.0035 | 0.0001 | 0.0001 | 0.0000 | 0.0001 |
| 9.33 to 9.71 | 0.0500 | 0.0207 | 0.0023 | 0.0117 | 0.0044 | 0.0108 | 0.0000 | 0.0001 |
| 10.83 to 11.20 | 0.0250 | 0.0227 | 0.0002 | 0.0021 | 0.0000 | 0.0000 | 0.0000 | 0.0000 |

#### Heat capacity and entropy

With x = hν/kT, a mode adds k·x²eˣ/(eˣ − 1)² to the heat capacity, k[x/(eˣ − 1) − ln(1 − e⁻ˣ)] to the entropy, and hν/2 + kT ln(1 − e⁻ˣ) to the free energy. These are averaged over the mesh, and given per atom. The mean square frequency is 18.87 THz², which corresponds to a Debye temperature of (h/k)·√(5⟨ν²⟩/3) = 269 K.

| T (K) | Free energy (meV) | Energy (meV) | Entropy (k) | Cv (k) | Cv (J/(g K)) |
| --- | --- | --- | --- | --- | --- |
| 0 | 23.13 | 23.13 | 0.0000 | 0.0000 | 0.0000 |
| 30 | 22.74 | 23.92 | 0.4565 | 0.7984 | 0.1205 |
| 40 | 22.23 | 24.75 | 0.7318 | 1.1249 | 0.1697 |
| 50 | 21.48 | 25.84 | 1.0141 | 1.4084 | 0.2125 |
| 75 | 18.55 | 29.49 | 1.6926 | 1.9335 | 0.2917 |
| 100 | 14.24 | 34.03 | 2.2974 | 2.2612 | 0.3412 |
| 125 | 8.70 | 39.14 | 2.8259 | 2.4680 | 0.3724 |
| 150 | 2.11 | 44.62 | 3.2886 | 2.6029 | 0.3927 |
| 200 | −13.79 | 56.21 | 4.0613 | 2.7582 | 0.4162 |
| 250 | −32.68 | 68.28 | 4.6863 | 2.8389 | 0.4283 |
| 300 | −54.03 | 80.62 | 5.2084 | 2.8856 | 0.4354 |
| 350 | −77.45 | 93.12 | 5.6556 | 2.9148 | 0.4398 |
| 400 | −102.68 | 105.72 | 6.0462 | 2.9341 | 0.4427 |
| 450 | −129.49 | 118.40 | 6.3926 | 2.9476 | 0.4447 |
| 500 | −157.72 | 131.12 | 6.7037 | 2.9574 | 0.4462 |
| 600 | −217.88 | 156.67 | 7.2441 | 2.9702 | 0.4482 |
| 700 | −282.33 | 182.30 | 7.7026 | 2.9780 | 0.4493 |
| 800 | −350.46 | 207.98 | 8.1006 | 2.9832 | 0.4501 |
| 900 | −421.81 | 233.71 | 8.4522 | 2.9867 | 0.4506 |
| 1000 | −496.03 | 259.45 | 8.7670 | 2.9892 | 0.4510 |

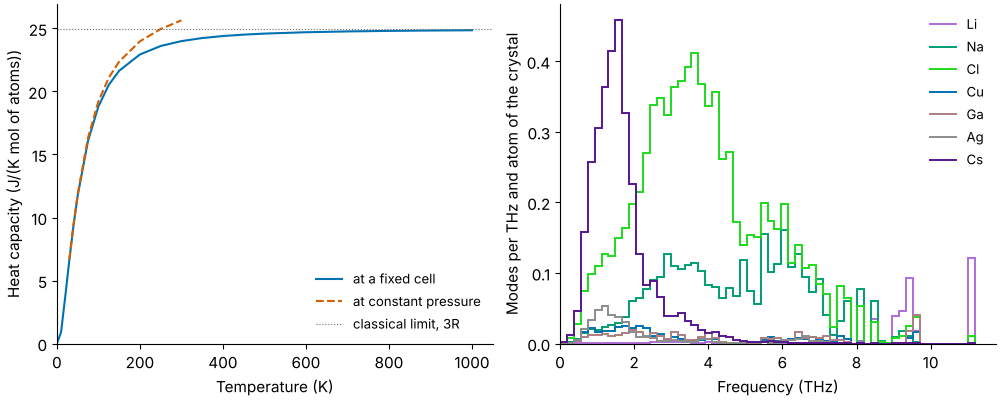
The lattice's heat capacity in S353 (left), and the density of the phonons from which it comes, divided among the elements by their shares of each mode's kinetic energy (right). The curve at constant pressure ends before the strain from warming passes 1.7% in the mean or 3% in one direction.

#### Stiffness

The cell was strained by ±0.6% in each of the six Voigt directions, with shears as engineering strains, and its atoms were relaxed each time. x, y and z are the Cartesian axes in which the conventional cell's unit vectors are a = (1.000, 0.000, 0.000), b = (0.010, 1.000, 0.001), c = (0.220, 0.223, 0.950). Stresses are in GPa, and positive in tension.

| Strain | xx | yy | zz | yz | xz | xy | Energy (meV/atom) | Largest shift (Å) |
| --- | --- | --- | --- | --- | --- | --- | --- | --- |
| +xx | 0.143 | 0.064 | 0.073 | 0.010 | 0.002 | −0.015 | 0.081 | 0.038 |
| −xx | −0.146 | −0.062 | −0.076 | −0.009 | −0.003 | 0.017 | 0.081 | 0.056 |
| +yy | 0.063 | 0.159 | 0.068 | 0.003 | 0.001 | 0.001 | 0.091 | 0.024 |
| −yy | −0.068 | −0.170 | −0.070 | −0.002 | 0.000 | −0.002 | 0.097 | 0.023 |
| +zz | 0.073 | 0.069 | 0.140 | −0.004 | −0.006 | −0.012 | 0.082 | 0.027 |
| −zz | −0.075 | −0.070 | −0.150 | 0.005 | 0.006 | 0.013 | 0.083 | 0.029 |
| +yz | 0.009 | 0.003 | −0.004 | 0.034 | −0.008 | −0.008 | 0.021 | 0.024 |
| −yz | −0.011 | −0.003 | 0.004 | −0.030 | 0.009 | 0.008 | 0.017 | 0.032 |
| +xz | 0.001 | 0.000 | −0.006 | −0.008 | 0.046 | 0.002 | 0.028 | 0.010 |
| −xz | −0.002 | 0.000 | 0.006 | 0.008 | −0.046 | −0.001 | 0.028 | 0.010 |
| +xy | −0.017 | 0.002 | −0.013 | −0.008 | 0.002 | 0.051 | 0.031 | 0.016 |
| −xy | 0.015 | −0.002 | 0.013 | 0.008 | −0.002 | −0.050 | 0.030 | 0.018 |

Each column of the stiffness is the difference between two such stresses over 0.012. So C₁₁ = (0.143 − (−0.146))/0.012 = 24.1 GPa. Making the matrix symmetric and giving it the relaxed structure's symmetry changes no entry by more than 0.3 GPa.

| C (GPa) | xx | yy | zz | yz | xz | xy |
| --- | --- | --- | --- | --- | --- | --- |
| xx | 24.1 | 10.7 | 12.4 | 1.6 | 0.3 | −2.7 |
| yy | 10.7 | 27.4 | 11.5 | 0.5 | 0.0 | 0.3 |
| zz | 12.4 | 11.5 | 24.2 | −0.7 | −1.0 | −2.1 |
| yz | 1.6 | 0.5 | −0.7 | 5.3 | −1.4 | −1.3 |
| xz | 0.3 | 0.0 | −1.0 | −1.4 | 7.7 | 0.3 |
| xy | −2.7 | 0.3 | −2.1 | −1.3 | 0.3 | 8.4 |

Its least eigenvalue is 4.0 GPa, so it resists every strain. Its inverse is the compliance S, and one over the sum of S's upper left nine entries is the static bulk modulus under even pressure, 15.8 GPa.

#### Grüneisen parameters

The force constants were calculated again in each of the twelve strained cells. A mode with eigenvector e and angular frequency ω then has γᵢ = −⟨e|∂D/∂εᵢ|e⟩/(2ω²) = −∂ln ω/∂εᵢ, where D is the dynamical matrix, and its volume parameter is the mean of γ along x, y and z. The optical modes at Γ are these. Modes within 0.005 THz share their mean. No separate long-range electric term is added to the phonons, so the splitting of longitudinal from transverse optical modes is missing at Γ and rough near it.

| Mode | THz | Mostly | γ xx | γ yy | γ zz | γ volume |
| --- | --- | --- | --- | --- | --- | --- |
| 4 | 0.67 | Cs 45% | 13.87 | −7.75 | −0.17 | 1.98 |
| 5 | 0.74 | Cs 67% | 3.51 | 3.85 | 3.37 | 3.58 |
| 6 | 0.83 | Cs 58% | 1.56 | −0.87 | 0.41 | 0.37 |
| 7 | 0.87 | Cs 52% | 11.48 | −13.79 | 1.81 | −0.17 |
| 8 | 0.94 | Cs 46% | 1.81 | 0.17 | 1.16 | 1.05 |
| 9 | 0.95 | Cs 65% | 2.78 | −0.40 | 3.58 | 1.98 |
| 10 | 1.00 | Cs 48% | 3.30 | −0.56 | 0.20 | 0.98 |
| 11 | 1.12 | Cs 68% | 2.61 | 1.53 | 1.14 | 1.76 |
| 12 | 1.14 | Cs 64% | 2.74 | 1.58 | 0.51 | 1.61 |
| 13 | 1.18 | Cs 64% | 1.54 | 1.52 | 3.16 | 2.07 |
| 14 | 1.21 | Cs 73% | 2.29 | 0.91 | 2.41 | 1.87 |
| 15 | 1.30 | Cs 61% | 4.35 | 0.16 | 2.45 | 2.32 |
| 16 | 1.33 | Cs 70% | 1.38 | 2.29 | 2.69 | 2.12 |
| 17 | 1.39 | Cs 57% | 1.04 | 1.12 | 0.77 | 0.98 |
| 18 | 1.41 | Cs 56% | 1.85 | 1.36 | 1.69 | 1.63 |
| 19 | 1.47 | Cs 69% | 2.12 | −0.01 | 2.38 | 1.50 |
| 20 | 1.49 | Cs 79% | 3.21 | 0.69 | 1.99 | 1.96 |
| 21 | 1.56 | Cs 71% | 2.78 | 1.72 | 2.31 | 2.27 |
| 22 | 1.57 | Cs 72% | 2.00 | 1.62 | 2.17 | 1.93 |
| 23 | 1.62 | Cs 77% | 2.55 | 2.27 | 1.28 | 2.03 |
| 24 | 1.65 | Cs 59% | 3.08 | 2.06 | 1.59 | 2.24 |
| 25 | 1.73 | Cs 47% | 3.19 | 1.10 | 1.19 | 1.83 |
| 26 | 1.74 | Cs 45% | 2.63 | 0.24 | 2.19 | 1.68 |
| 27 | 1.77 | Cl 36% | 1.45 | 0.53 | 1.59 | 1.19 |
| 28 | 1.78 | Cs 56% | 1.20 | 1.32 | 1.41 | 1.31 |
| 29 | 1.79 | Cs 58% | 1.81 | 0.92 | 2.02 | 1.58 |
| 30 | 1.86 | Cs 68% | 1.78 | 0.90 | 1.83 | 1.50 |
| 31 | 1.95 | Cs 58% | 1.86 | 0.77 | 2.07 | 1.57 |
| 32 | 1.97 | Cl 34% | 2.07 | 0.32 | 0.41 | 0.93 |
| 33 | 2.01 | Cs 56% | 2.15 | 0.83 | 1.31 | 1.43 |
| 34 | 2.07 | Cl 52% | −0.01 | 0.90 | 2.35 | 1.08 |
| 35 | 2.13 | Cl 53% | 0.97 | 0.67 | 1.76 | 1.13 |
| 36 | 2.16 | Cl 41% | 3.12 | 1.54 | 0.46 | 1.71 |
| 37 | 2.24 | Cl 47% | 3.39 | 0.52 | 0.20 | 1.37 |
| 38 | 2.28 | Cl 52% | 2.17 | 2.09 | 0.63 | 1.63 |
| 39 | 2.33 | Cl 64% | 2.35 | 1.26 | 0.81 | 1.47 |
| 40 | 2.44 | Cl 58% | 1.70 | 1.30 | 1.09 | 1.36 |
| 41 | 2.45 | Cl 58% | 2.45 | 2.26 | 0.80 | 1.84 |
| 42 | 2.49 | Cl 61% | 2.39 | 1.29 | 1.87 | 1.85 |
| 43 | 2.52 | Cl 66% | 2.27 | 0.92 | 1.87 | 1.68 |
| 44 | 2.56 | Cl 62% | 2.03 | 2.07 | 1.26 | 1.79 |
| 45 | 2.62 | Cl 64% | 2.53 | 1.68 | 1.05 | 1.75 |
| 46 | 2.65 | Cl 53% | 1.37 | 1.55 | 1.84 | 1.59 |
| 47 | 2.68 | Cl 71% | 1.55 | 1.44 | 1.62 | 1.54 |
| 48 | 2.72 | Cl 70% | 3.16 | 0.82 | 1.27 | 1.75 |
| 49 | 2.80 | Cl 70% | 1.93 | 1.04 | 0.98 | 1.32 |
| 50 | 2.88 | Cl 60% | 2.40 | 1.25 | 1.86 | 1.84 |
| 51 | 2.91 | Cl 69% | 2.13 | 1.09 | 1.21 | 1.48 |
| 52 | 2.96 | Cl 70% | 2.05 | 1.48 | 1.16 | 1.56 |
| 53 | 3.00 | Cl 71% | 2.04 | 1.46 | 1.28 | 1.60 |
| 54 | 3.04 | Cl 57% | 1.45 | 0.87 | 1.23 | 1.18 |
| 55 | 3.10 | Cl 76% | 2.02 | 1.63 | 1.02 | 1.56 |
| 56 | 3.14 | Cl 74% | 2.80 | 1.34 | 1.11 | 1.75 |
| 57 | 3.17 | Cl 54% | 1.96 | 1.42 | 1.11 | 1.49 |
| 58 | 3.21 | Cl 57% | 2.35 | 0.77 | 1.36 | 1.49 |
| 59 | 3.25 | Cl 61% | 3.85 | 1.27 | 1.19 | 2.10 |
| 60 | 3.34 | Cl 68% | 1.28 | 1.21 | 0.89 | 1.13 |
| 61 | 3.35 | Cl 74% | 2.44 | 1.06 | 1.36 | 1.62 |
| 62 | 3.40 | Cl 67% | 2.43 | 1.12 | 1.32 | 1.63 |
| 63 | 3.47 | Cl 72% | 2.17 | 1.14 | 0.87 | 1.39 |
| 64 | 3.49 | Cl 76% | 1.71 | 2.00 | 0.99 | 1.57 |
| 65 | 3.51 | Cl 76% | 2.45 | 1.09 | 1.08 | 1.54 |
| 66 | 3.58 | Cl 80% | 1.53 | 1.19 | 0.85 | 1.19 |
| 67 | 3.60 | Cl 74% | 2.43 | 1.49 | 1.10 | 1.67 |
| 68 | 3.66 | Cl 77% | 1.78 | 1.00 | 0.81 | 1.19 |
| 69 | 3.68 | Cl 71% | 2.30 | 1.24 | 1.24 | 1.59 |
| 70 | 3.76 | Cl 69% | 1.98 | 1.41 | 0.89 | 1.43 |
| 71 | 3.84 | Cl 63% | 1.47 | 1.41 | 1.03 | 1.30 |
| 72 | 3.88 | Cl 77% | 1.17 | 1.50 | 1.11 | 1.26 |
| 73 | 3.91 | Cl 64% | 2.18 | 1.43 | 0.80 | 1.47 |
| 74 | 3.94 | Cl 75% | 1.06 | 0.64 | 1.01 | 0.90 |
| 75 | 4.05 | Cl 76% | 1.89 | 1.04 | 1.03 | 1.32 |
| 76 | 4.09 | Cl 76% | 1.84 | 1.06 | 0.99 | 1.30 |
| 77 | 4.12 | Cl 68% | 1.75 | 1.02 | 1.34 | 1.37 |
| 78 | 4.17 | Cl 75% | 2.08 | 1.23 | 0.85 | 1.39 |
| 79 | 4.23 | Cl 79% | 1.81 | 1.52 | 0.83 | 1.39 |
| 80 | 4.25 | Cl 77% | 1.56 | 1.26 | 0.95 | 1.26 |
| 81 | 4.39 | Cl 81% | 2.10 | 1.25 | 0.95 | 1.43 |
| 82 | 4.46 | Cl 85% | 1.42 | 1.27 | 1.01 | 1.23 |
| 83 | 4.53 | Cl 69% | 1.68 | 1.33 | 0.84 | 1.28 |
| 84 | 4.58 | Cl 74% | 2.36 | 1.13 | 0.54 | 1.34 |
| 85 | 4.61 | Cl 70% | 2.01 | 0.99 | 1.26 | 1.42 |
| 86 | 4.75 | Cl 66% | 2.31 | 0.94 | 1.30 | 1.52 |
| 87 | 4.80 | Cl 64% | 1.31 | 0.81 | 1.17 | 1.09 |
| 88 | 4.91 | Cl 63% | 1.13 | 0.98 | 1.20 | 1.11 |
| 89 | 4.94 | Cl 52% | 1.57 | 0.66 | 1.66 | 1.30 |
| 90 | 5.09 | Cl 58% | 1.68 | 0.42 | 0.34 | 0.81 |
| 91 | 5.19 | Cl 68% | 1.33 | 1.08 | 0.80 | 1.07 |
| 92 | 5.42 | Cl 71% | 0.91 | 1.97 | 0.74 | 1.20 |
| 93 | 5.45 | Cl 52% | 1.20 | 1.15 | 1.04 | 1.13 |
| 94 | 5.48 | Cl 55% | 1.08 | 1.35 | 0.18 | 0.87 |
| 95 | 5.54 | Cl 59% | 1.46 | 0.39 | 0.05 | 0.63 |
| 96 | 5.64 | Cl 47% | 0.76 | 1.00 | 1.24 | 1.00 |
| 97 | 5.77 | Cl 60% | 1.03 | 1.13 | 0.95 | 1.04 |
| 98 | 5.80 | Cl 61% | 0.59 | 1.10 | 1.53 | 1.07 |
| 99 | 5.88 | Cl 59% | 0.57 | 0.28 | 1.33 | 0.73 |
| 100 | 5.95 | Na 51% | 1.18 | 1.63 | 0.81 | 1.21 |
| 101 | 6.01 | Cl 68% | 0.27 | 0.93 | 1.04 | 0.75 |
| 102 | 6.06 | Na 53% | 0.83 | 1.68 | 1.49 | 1.33 |
| 103 | 6.16 | Na 53% | 1.03 | 1.07 | 0.84 | 0.98 |
| 104 | 6.30 | Cl 46% | 0.47 | 0.75 | 1.08 | 0.77 |
| 105 | 6.43 | Cl 54% | 0.31 | 1.08 | 1.28 | 0.89 |
| 106 | 6.50 | Cl 46% | 0.42 | 1.38 | 0.94 | 0.91 |
| 107 | 6.54 | Cl 46% | 0.38 | 1.05 | 1.16 | 0.86 |
| 108 | 6.58 | Cl 50% | 0.13 | 0.98 | 0.93 | 0.68 |
| 109 | 6.73 | Cl 60% | 0.39 | 0.39 | 1.28 | 0.69 |
| 110 | 6.84 | Na 54% | 0.20 | 1.40 | 1.91 | 1.17 |
| 111 | 6.92 | Na 62% | 0.39 | 1.70 | 1.61 | 1.24 |
| 112 | 7.16 | Cl 65% | −0.23 | 0.54 | 1.28 | 0.53 |
| 113 | 7.53 | Cl 57% | 0.25 | 1.40 | 1.53 | 1.06 |
| 114 | 7.69 | Cl 53% | 0.30 | 1.56 | 1.54 | 1.14 |
| 115 | 8.04 | Na 57% | 0.34 | 1.55 | 1.44 | 1.11 |
| 116 | 8.47 | Na 53% | 0.55 | 0.64 | 0.91 | 0.70 |
| 117 | 8.95 | Li 79% | −0.02 | 0.68 | 0.27 | 0.31 |
| 118 | 9.42 | Li 77% | −0.08 | 1.10 | 0.58 | 0.53 |
| 119 | 9.47 | Ga 43% | 0.01 | −0.07 | 0.76 | 0.24 |
| 120 | 11.05 | Li 91% | 0.18 | 0.86 | 1.41 | 0.81 |

Over the whole mesh, with the branches numbered by frequency at each wave vector:

| Branch | Range (THz) | Mean γ | Its standard deviation | Heat capacity at 300 K (k) | Mostly |
| --- | --- | --- | --- | --- | --- |
| 1 | 0.10 to 0.69 | 1.47 | 0.89 | 0.999 | Cs 49% |
| 2 | 0.16 to 0.75 | 1.64 | 0.58 | 0.999 | Cs 54% |
| 3 | 0.26 to 0.79 | 1.34 | 0.87 | 0.999 | Cs 55% |
| 4 | 0.59 to 0.83 | 1.58 | 0.85 | 0.999 | Cs 58% |
| 5 | 0.69 to 0.89 | 1.66 | 0.77 | 0.999 | Cs 59% |
| 6 | 0.77 to 0.94 | 1.48 | 0.65 | 0.998 | Cs 56% |
| 7 | 0.86 to 0.99 | 1.72 | 0.55 | 0.998 | Cs 61% |
| 8 | 0.90 to 1.04 | 1.71 | 0.47 | 0.998 | Cs 59% |
| 9 | 0.97 to 1.08 | 1.61 | 0.42 | 0.998 | Cs 59% |
| 10 | 1.01 to 1.13 | 1.59 | 0.36 | 0.998 | Cs 60% |
| 11 | 1.08 to 1.17 | 1.77 | 0.32 | 0.997 | Cs 60% |
| 12 | 1.13 to 1.21 | 1.79 | 0.33 | 0.997 | Cs 60% |
| 13 | 1.17 to 1.25 | 1.61 | 0.28 | 0.997 | Cs 60% |
| 14 | 1.20 to 1.28 | 1.67 | 0.30 | 0.997 | Cs 62% |
| 15 | 1.23 to 1.34 | 1.67 | 0.29 | 0.996 | Cs 63% |
| 16 | 1.30 to 1.38 | 1.64 | 0.25 | 0.996 | Cs 64% |
| 17 | 1.34 to 1.43 | 1.63 | 0.25 | 0.996 | Cs 65% |
| 18 | 1.39 to 1.47 | 1.65 | 0.20 | 0.996 | Cs 66% |
| 19 | 1.42 to 1.52 | 1.69 | 0.20 | 0.995 | Cs 67% |
| 20 | 1.46 to 1.54 | 1.73 | 0.22 | 0.995 | Cs 66% |
| 21 | 1.50 to 1.57 | 1.79 | 0.25 | 0.995 | Cs 64% |
| 22 | 1.52 to 1.60 | 1.85 | 0.25 | 0.995 | Cs 64% |
| 23 | 1.57 to 1.63 | 1.85 | 0.20 | 0.995 | Cs 64% |
| 24 | 1.59 to 1.68 | 1.76 | 0.23 | 0.994 | Cs 65% |
| 25 | 1.62 to 1.73 | 1.75 | 0.20 | 0.994 | Cs 63% |
| 26 | 1.65 to 1.75 | 1.71 | 0.17 | 0.994 | Cs 60% |
| 27 | 1.71 to 1.78 | 1.64 | 0.20 | 0.994 | Cs 54% |
| 28 | 1.75 to 1.83 | 1.54 | 0.18 | 0.993 | Cs 52% |
| 29 | 1.80 to 1.87 | 1.51 | 0.15 | 0.993 | Cs 51% |
| 30 | 1.84 to 1.91 | 1.46 | 0.17 | 0.993 | Cs 53% |
| 31 | 1.89 to 1.96 | 1.54 | 0.20 | 0.992 | Cs 42% |
| 32 | 1.92 to 2.00 | 1.49 | 0.22 | 0.992 | Cs 40% |
| 33 | 1.97 to 2.04 | 1.40 | 0.18 | 0.991 | Cl 38% |
| 34 | 2.02 to 2.12 | 1.44 | 0.19 | 0.991 | Cl 44% |
| 35 | 2.06 to 2.17 | 1.43 | 0.18 | 0.991 | Cl 44% |
| 36 | 2.10 to 2.22 | 1.46 | 0.21 | 0.990 | Cl 48% |
| 37 | 2.17 to 2.28 | 1.63 | 0.20 | 0.989 | Cl 51% |
| 38 | 2.21 to 2.32 | 1.50 | 0.18 | 0.989 | Cl 56% |
| 39 | 2.31 to 2.39 | 1.46 | 0.15 | 0.988 | Cl 59% |
| 40 | 2.35 to 2.44 | 1.49 | 0.18 | 0.988 | Cl 59% |
| 41 | 2.37 to 2.48 | 1.51 | 0.16 | 0.987 | Cl 59% |
| 42 | 2.43 to 2.52 | 1.62 | 0.18 | 0.987 | Cl 60% |
| 43 | 2.50 to 2.55 | 1.76 | 0.16 | 0.987 | Cl 62% |
| 44 | 2.54 to 2.62 | 1.69 | 0.15 | 0.986 | Cl 62% |
| 45 | 2.59 to 2.65 | 1.59 | 0.14 | 0.986 | Cl 64% |
| 46 | 2.62 to 2.69 | 1.52 | 0.17 | 0.985 | Cl 65% |
| 47 | 2.67 to 2.74 | 1.53 | 0.13 | 0.985 | Cl 66% |
| 48 | 2.70 to 2.78 | 1.46 | 0.15 | 0.984 | Cl 65% |
| 49 | 2.75 to 2.84 | 1.42 | 0.14 | 0.983 | Cl 65% |
| 50 | 2.80 to 2.89 | 1.51 | 0.15 | 0.983 | Cl 62% |
| 51 | 2.86 to 2.93 | 1.57 | 0.18 | 0.982 | Cl 63% |
| 52 | 2.91 to 2.98 | 1.65 | 0.19 | 0.982 | Cl 64% |
| 53 | 2.96 to 3.04 | 1.61 | 0.19 | 0.981 | Cl 65% |
| 54 | 3.03 to 3.11 | 1.51 | 0.18 | 0.980 | Cl 67% |
| 55 | 3.05 to 3.14 | 1.54 | 0.26 | 0.980 | Cl 67% |
| 56 | 3.11 to 3.17 | 1.51 | 0.22 | 0.979 | Cl 67% |
| 57 | 3.15 to 3.22 | 1.52 | 0.18 | 0.979 | Cl 68% |
| 58 | 3.17 to 3.26 | 1.57 | 0.21 | 0.978 | Cl 67% |
| 59 | 3.23 to 3.29 | 1.68 | 0.19 | 0.978 | Cl 68% |
| 60 | 3.27 to 3.35 | 1.44 | 0.15 | 0.977 | Cl 69% |
| 61 | 3.29 to 3.41 | 1.44 | 0.19 | 0.976 | Cl 70% |
| 62 | 3.38 to 3.45 | 1.45 | 0.13 | 0.976 | Cl 72% |
| 63 | 3.44 to 3.52 | 1.57 | 0.20 | 0.975 | Cl 72% |
| 64 | 3.47 to 3.54 | 1.48 | 0.14 | 0.974 | Cl 71% |
| 65 | 3.51 to 3.58 | 1.50 | 0.12 | 0.974 | Cl 72% |
| 66 | 3.56 to 3.62 | 1.42 | 0.12 | 0.973 | Cl 74% |
| 67 | 3.60 to 3.66 | 1.38 | 0.14 | 0.972 | Cl 73% |
| 68 | 3.65 to 3.72 | 1.36 | 0.13 | 0.972 | Cl 73% |
| 69 | 3.68 to 3.78 | 1.31 | 0.14 | 0.971 | Cl 72% |
| 70 | 3.73 to 3.81 | 1.32 | 0.10 | 0.970 | Cl 69% |
| 71 | 3.79 to 3.86 | 1.33 | 0.09 | 0.969 | Cl 73% |
| 72 | 3.85 to 3.91 | 1.32 | 0.08 | 0.969 | Cl 73% |
| 73 | 3.88 to 3.97 | 1.33 | 0.11 | 0.968 | Cl 71% |
| 74 | 3.93 to 4.03 | 1.23 | 0.17 | 0.967 | Cl 73% |
| 75 | 3.97 to 4.09 | 1.23 | 0.16 | 0.966 | Cl 73% |
| 76 | 4.02 to 4.13 | 1.33 | 0.12 | 0.965 | Cl 73% |
| 77 | 4.10 to 4.19 | 1.40 | 0.10 | 0.964 | Cl 74% |
| 78 | 4.15 to 4.21 | 1.40 | 0.11 | 0.963 | Cl 77% |
| 79 | 4.19 to 4.26 | 1.47 | 0.09 | 0.963 | Cl 76% |
| 80 | 4.25 to 4.34 | 1.41 | 0.12 | 0.962 | Cl 74% |
| 81 | 4.30 to 4.43 | 1.42 | 0.06 | 0.960 | Cl 78% |
| 82 | 4.41 to 4.50 | 1.33 | 0.07 | 0.959 | Cl 75% |
| 83 | 4.46 to 4.54 | 1.32 | 0.08 | 0.958 | Cl 73% |
| 84 | 4.52 to 4.59 | 1.36 | 0.06 | 0.957 | Cl 74% |
| 85 | 4.58 to 4.70 | 1.28 | 0.07 | 0.955 | Cl 76% |
| 86 | 4.68 to 4.81 | 1.30 | 0.10 | 0.953 | Cl 70% |
| 87 | 4.75 to 4.89 | 1.30 | 0.10 | 0.952 | Cl 65% |
| 88 | 4.86 to 4.97 | 1.31 | 0.13 | 0.950 | Na 53% |
| 89 | 4.95 to 5.09 | 1.25 | 0.07 | 0.948 | Cl 61% |
| 90 | 5.10 to 5.20 | 0.88 | 0.08 | 0.945 | Cl 64% |
| 91 | 5.18 to 5.29 | 1.09 | 0.08 | 0.944 | Cl 66% |
| 92 | 5.33 to 5.42 | 1.25 | 0.10 | 0.941 | Cl 74% |
| 93 | 5.46 to 5.50 | 1.00 | 0.17 | 0.938 | Cl 49% |
| 94 | 5.48 to 5.56 | 0.96 | 0.15 | 0.938 | Cl 55% |
| 95 | 5.55 to 5.65 | 0.73 | 0.17 | 0.936 | Cl 56% |
| 96 | 5.64 to 5.74 | 1.20 | 0.15 | 0.934 | Cl 52% |
| 97 | 5.74 to 5.80 | 0.86 | 0.09 | 0.932 | Cl 65% |
| 98 | 5.80 to 5.88 | 0.91 | 0.19 | 0.930 | Cl 56% |
| 99 | 5.88 to 6.00 | 1.00 | 0.18 | 0.928 | Cl 58% |
| 100 | 5.95 to 6.04 | 1.23 | 0.17 | 0.927 | Na 49% |
| 101 | 6.01 to 6.10 | 1.14 | 0.15 | 0.925 | Cl 53% |
| 102 | 6.06 to 6.17 | 1.03 | 0.11 | 0.924 | Cl 55% |
| 103 | 6.15 to 6.27 | 1.07 | 0.09 | 0.921 | Cl 47% |
| 104 | 6.30 to 6.36 | 0.96 | 0.09 | 0.919 | Cl 47% |
| 105 | 6.41 to 6.48 | 0.81 | 0.10 | 0.916 | Cl 51% |
| 106 | 6.48 to 6.53 | 0.96 | 0.10 | 0.914 | Na 49% |
| 107 | 6.53 to 6.62 | 0.91 | 0.12 | 0.913 | Na 46% |
| 108 | 6.59 to 6.77 | 0.91 | 0.14 | 0.910 | Cl 50% |
| 109 | 6.73 to 6.83 | 0.86 | 0.12 | 0.907 | Cl 57% |
| 110 | 6.84 to 7.02 | 0.96 | 0.14 | 0.903 | Cl 45% |
| 111 | 6.94 to 7.18 | 1.02 | 0.17 | 0.900 | Na 49% |
| 112 | 7.16 to 7.36 | 0.71 | 0.16 | 0.895 | Cl 56% |
| 113 | 7.54 to 7.66 | 0.89 | 0.16 | 0.886 | Cl 62% |
| 114 | 7.69 to 7.80 | 1.30 | 0.14 | 0.882 | Cl 48% |
| 115 | 8.03 to 8.15 | 1.13 | 0.02 | 0.872 | Na 57% |
| 116 | 8.47 to 8.61 | 0.64 | 0.10 | 0.858 | Na 48% |
| 117 | 8.96 to 9.23 | 0.37 | 0.04 | 0.840 | Li 65% |
| 118 | 9.41 to 9.51 | 0.51 | 0.06 | 0.830 | Li 68% |
| 119 | 9.47 to 9.61 | 0.53 | 0.11 | 0.826 | Ga 36% |
| 120 | 11.05 to 11.20 | 0.82 | 0.01 | 0.774 | Li 91% |

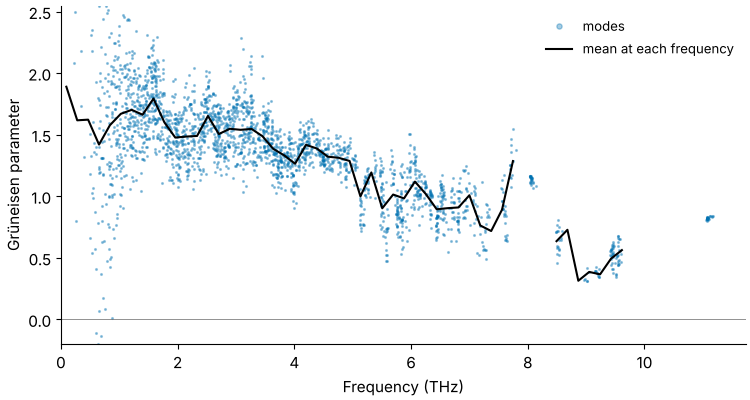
The volume Grüneisen parameters of 2,500 modes of S353 picked at random from the mesh, of which 19 lie outside the plot. A positive one softens as the crystal swells. Modes with a negative one hold 0.2% of the heat capacity at 300 K.

#### Expansion to first order

Warming at a fixed cell builds up a thermal pressure, positive in compression, whose slope with temperature is Σ c·γᵢ/V over the modes, where c is a mode's heat capacity. Letting the cell yield turns that into α = S·Σ c·γ/V. At 300 K, Cv = 2.8856 k per atom and V = 29.949 Å³ per atom, so Cv/V = 1.3303 MPa/K.

| Direction | γ, weighted by heat capacity | Thermal pressure's slope (MPa/K) | α (10⁻⁶/K) |
| --- | --- | --- | --- |
| xx | 1.925 | 2.561 | 104.14 |
| yy | 0.941 | 1.252 | 1.21 |
| zz | 1.262 | 1.679 | 11.93 |
| yz | −0.129 | −0.171 | −71.46 |
| xz | −0.069 | −0.092 | −27.63 |
| xy | −0.204 | −0.271 | −6.30 |

The first three add up to a volume coefficient of 117.3×10⁻⁶/K, and the shears are engineering strains. The tensor's principal values are −30.5, 41.6, 106.2×10⁻⁶/K. Zero-point motion alone swells the static cell by 0.94% in volume. The heat capacity at constant pressure adds T·V·α·C·α, which is 0.1983 k per atom at 300 K.

| T (K) | γ = αBV/Cv | α along a (10⁻⁶/K) | along b | along c | α volume | Volume over the static one (%) | Cp (J/(K mol of atoms)) |
| --- | --- | --- | --- | --- | --- | --- | --- |
| 30 | 1.667 | 51.36 | −14.64 | −8.65 | 38.94 | 0.984 | 6.670 |
| 40 | 1.613 | 63.44 | −13.48 | −8.88 | 53.07 | 1.030 | 9.419 |
| 50 | 1.571 | 72.79 | −11.86 | −8.99 | 64.73 | 1.089 | 11.821 |
| 75 | 1.501 | 87.21 | −7.91 | −8.61 | 84.92 | 1.279 | 16.328 |
| 100 | 1.461 | 94.31 | −5.01 | −7.85 | 96.65 | 1.507 | 19.211 |
| 125 | 1.437 | 98.07 | −3.06 | −7.16 | 103.72 | 1.758 | 21.090 |
| 150 | 1.421 | 100.24 | −1.74 | −6.63 | 108.20 | 2.023 | 22.371 |
| 200 | 1.403 | 102.48 | −0.18 | −5.96 | 113.24 | 2.578 | 23.975 |
| 250 | 1.394 | 103.54 | 0.64 | −5.58 | 115.81 | 3.152 | 24.952 |
| 300 | 1.389 | 104.13 | 1.12 | −5.36 | 117.28 | 3.735 | 25.641 |

Under 30 K the mesh is too coarse for the few modes that count. By 350 K the strain from warming has passed 1.7% in the mean or 3% in one direction, and a theory of first order gives no value.

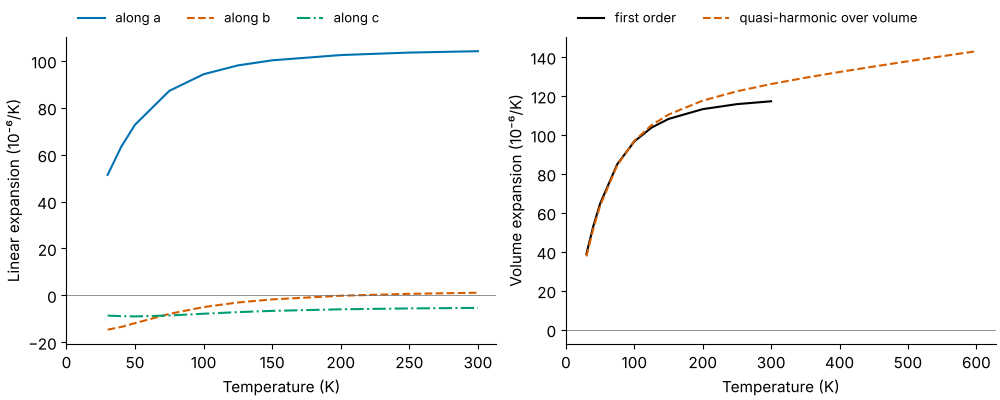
The coefficients of thermal expansion of S353, along the conventional cell's axes to first order (left) and of its volume (right). The first-order curves end before the strain from warming passes 1.7% in the mean or 3% in one direction. The quasi-harmonic curve ends where its least free energy leaves the volumes in the fit, or at 1,000 K.

#### The quasi-harmonic approximation over volume

At each of these volumes the cell's shape and the atoms were relaxed in the static potential, and the phonons were calculated again. Energies are in meV per atom, the static one being measured from the static minimum.

| Change (%) | Volume (Å³/atom) | Static energy | Static pressure (GPa) | Lowest mode (THz) | Mean (THz) | Phonons' free energy at 0 K | 300 K | 600 K | 900 K | In the fit |
| --- | --- | --- | --- | --- | --- | --- | --- | --- | --- | --- |
| −3.5 | 28.900 | 1.92 | 0.602 | 0.10 | 3.877 | 24.05 | −50.62 | −211.23 | −411.87 | no |
| −2.0 | 29.350 | 0.61 | 0.336 | 0.10 | 3.815 | 23.67 | −52.08 | −214.08 | −416.14 | no |
| −1.0 | 29.649 | 0.15 | 0.160 | 0.11 | 3.775 | 23.42 | −52.81 | −215.50 | −418.26 | yes |
| 0.0 | 29.949 | 0.00 | 0.000 | 0.10 | 3.728 | 23.13 | −54.03 | −217.88 | −421.81 | yes |
| 1.0 | 30.248 | 0.14 | −0.153 | 0.10 | 3.685 | 22.86 | −55.07 | −219.92 | −424.85 | yes |
| 2.0 | 30.548 | 0.57 | −0.297 | 0.10 | 3.642 | 22.60 | −56.11 | −221.96 | −427.89 | yes |
| 3.5 | 30.997 | 1.68 | −0.496 | 0.10 | 3.582 | 22.22 | −57.64 | −224.95 | −432.36 | yes |
| 5.0 | 31.446 | 3.33 | −0.675 | 0.09 | 3.526 | 21.87 | −59.08 | −227.77 | −436.57 | yes |
| 7.0 | 32.045 | 6.26 | −0.887 | 0.09 | 3.454 | 21.42 | −61.08 | −231.69 | −442.43 | yes |
| 9.5 | 32.794 | 10.94 | −1.108 | 0.09 | 3.370 | 20.90 | −63.49 | −236.43 | −449.52 | yes |

Modes that are imaginary or under 0.1 THz are left out of the sums, and take their entropy with them. So the fit uses the longest run of volumes round the static one in which a real lowest mode keeps a third of its frequency, the share that is left out changes by under 0.05%, the cell relaxed, and the results lie on smooth curves.

The static energy is fitted by a third-order Birch–Murnaghan curve, which gives the calculated pressures within 0.01 GPa, and the phonons' free energy by a parabola, which misses it at 300 K by at most 0.077 meV per atom. Their sum F is least at the equilibrium volume. There B = V·∂²F/∂V², α = (∂s/∂V)/B with s the entropy, and Cp = Cv + T·V·B·α².

| T (K) | Volume (Å³/atom) | B (GPa) | α volume (10⁻⁶/K) | The same to first order | Cp (J/(K mol of atoms)) |
| --- | --- | --- | --- | --- | --- |
| 0 | 30.2246 | 15.6 | 0.0 | 0.0 | 0.000 |
| 50 | 30.2694 | 15.4 | 63.6 | 64.7 | 11.920 |
| 75 | 30.3260 | 15.2 | 84.4 | 84.9 | 16.382 |
| 100 | 30.3952 | 15.0 | 97.0 | 96.7 | 19.206 |
| 125 | 30.4723 | 14.9 | 105.0 | 103.7 | 21.028 |
| 150 | 30.5548 | 14.7 | 110.5 | 108.2 | 22.254 |
| 200 | 30.7301 | 14.3 | 117.6 | 113.2 | 23.761 |
| 250 | 30.9149 | 13.9 | 122.4 | 115.8 | 24.655 |
| 300 | 31.1075 | 13.6 | 126.1 | 117.3 | 25.272 |
| 350 | 31.3072 | 13.2 | 129.4 | none | 25.750 |
| 400 | 31.5123 | 12.8 | 132.3 | none | 26.152 |
| 450 | 31.7238 | 12.5 | 135.1 | none | 26.512 |
| 500 | 31.9416 | 12.1 | 137.8 | none | 26.846 |
| 600 | 32.3928 | 11.5 | 143.0 | none | 27.473 |

By 700 K the least free energy has left the volumes in the fit, and no value is given.

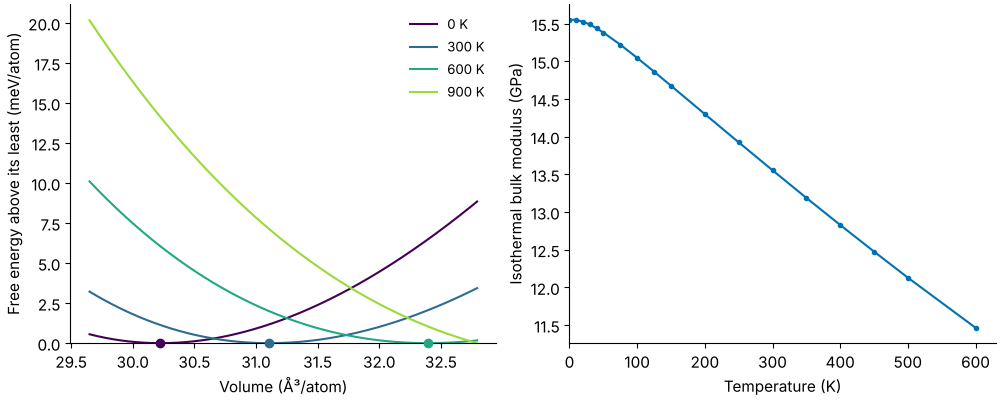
The fitted quasi-harmonic free energy of S353 against volume, each curve measured from its own lowest value, with a dot on each minimum that lies inside the range (left). The bulk modulus is the curvature at the minimum (right).

#### Error bars

The first-order calculation was repeated with a supercell of 600 atoms, a mesh of 6×6×4 and strains of ±1.0%. Its lowest mode is 0.13 THz. At 300 K the two runs give the following.

| Run | α along a (10⁻⁶/K) | along b | along c | α volume | γ = αBV/Cv | Static B (GPa) | Cp (J/(K mol of atoms)) | Entropy (J/(K mol of atoms)) |
| --- | --- | --- | --- | --- | --- | --- | --- | --- |
| Main | 104.13 | 1.12 | −5.36 | 117.28 | 1.39 | 15.76 | 25.64 | 43.31 |
| Repeated | 56.82 | 33.42 | 26.38 | 117.35 | 1.39 | 15.77 | 25.21 | 43.32 |

The fit over volume was repeated without an outer volume.

| Fit | B (GPa) | α volume (10⁻⁶/K) |
| --- | --- | --- |
| All volumes | 13.55 | 126.14 |
| Without the smallest | 13.26 | 127.58 |
| Without the largest | 14.03 | 120.66 |

| Value | Source | Arithmetic | Change |
| --- | --- | --- | --- |
| Volume expansion, first order (10⁻⁶/K) | supercell, mesh and strain | 117.35 − 117.28 | 0.07 |
| Volume expansion, first order (10⁻⁶/K) | the two theories | 126.14 − 117.28 | 8.86 |
| Volume expansion, quasi-harmonic over volume (10⁻⁶/K) | the two theories | 117.28 − 126.14 | −8.86 |
| Volume expansion, quasi-harmonic over volume (10⁻⁶/K) | the fit's range | 120.66 − 126.14 | −5.48 |
| Grüneisen parameter, αBV/Cv | supercell, mesh and strain | 1.39 − 1.39 | 0.00 |
| Grüneisen parameter, αBV/Cv | the two theories | 8.86 × 0.0118, which is BV/Cv in 10⁶ K | 0.10 |
| Cp (J/(K mol of atoms)) | supercell, mesh and strain | 25.21 − 25.64 | −0.43 |
| Cp (J/(K mol of atoms)) | the expansion's bar | 2 × 8.86/178.34 × 1.65, which is Cp − Cv; 178.34 is the sum of the principal expansions without their signs | 0.16 |
| Vibrational entropy (J/(K mol of atoms)) | supercell, mesh and strain | 43.32 − 43.31 | 0.01 |
| Static bulk modulus (GPa) | supercell, mesh and strain | 15.77 − 15.76 | 0.01 |
| Bulk modulus, quasi-harmonic over volume (GPa) | the fit's range | 14.03 − 13.55 | 0.48 |

A value's bar is the root of the sum of the squares of its changes, and at least one in the last place that is printed.

### The polymorph's values

| At 300 K | Value | Error bar | The bar covers |
| --- | --- | --- | --- |
| Volume expansion, first order (10⁻⁶/K) | 117.3 | ±8.9 | supercell, mesh and strain; the two theories |
| Volume expansion, quasi-harmonic over volume (10⁻⁶/K) | 126.1 | ±10.4 | the two theories; the fit's range |
| Grüneisen parameter, αBV/Cv | 1.39 | ±0.10 | supercell, mesh and strain; the two theories |
| Cp (J/(K mol of atoms)) | 25.64 | ±0.46 | supercell, mesh and strain; the expansion's bar |
| Vibrational entropy (J/(K mol of atoms)) | 43.31 | ±0.01 | supercell, mesh and strain |
| Static bulk modulus (GPa) | 15.8 | ±0.1 | supercell, mesh and strain |
| Bulk modulus, quasi-harmonic over volume (GPa) | 13.6 | ±0.5 | the fit's range |
| Cp (J/(g K)) | 0.465 | ±0.008 | supercell, mesh and strain; the expansion's bar |
| Debye temperature of the hot limit, from the mean square frequency (K) | 269 | not calculated | nothing |

The linear expansion of S353 at 300 K, to first order and in 10⁻⁶/K, is:

| Run | Along a | Along b | Along c | Least principal value | Middle | Greatest |
| --- | --- | --- | --- | --- | --- | --- |
| Main | 104.1 | 1.1 | −5.4 | −30.5 | 41.6 | 106.2 |
| Repeated with other settings | 56.8 | 33.4 | 26.4 | 24.5 | 35.8 | 57.0 |

As a test, six supercells were drawn from the harmonic phonons' own distribution of displacements, with zero-point motion. This is the rms force that the harmonic constants miss in them, as a share of the whole, at the first of 100, 300 and 600 K where it passes 40%. The test's supercell is smaller than the phonons', and has harmonic constants of its own. A large share need not shift an element's mean frequency much.

| T (K) | All atoms of S353 | Li | Na | Cl | Cu | Ga | Ag | Cs |
| --- | --- | --- | --- | --- | --- | --- | --- | --- |
| 100 | 37% | 33% | 46% | 36% | 29% | 22% | 38% | 28% |
| 300 | 45% | 36% | 48% | 45% | 34% | 33% | 57% | 46% |

No bar covers anharmonicity beyond the quasi-harmonic level or the functional's error. In S353 45% of the rms force at 300 K isn't harmonic, so its values at that temperature and above are rough. For Na in S353 46% of the rms force isn't harmonic at 100 K, so that element's motion is rough from there. No separate long-range electric term is added to the phonons, so the splitting of longitudinal from transverse optical modes is missing at Γ and rough near it. Values above room temperature assume that the phase survives.

## Thermal conductivity of the lattice of polymorph S353

The phonons here are calculated in the learned interatomic potential that was used for the structure search.

Phonons carry heat in two ways. Each mode travels as a particle until it is scattered, which gives κ = Σ c·v·v·τ/V from its heat capacity c, group velocity v and lifetime τ. Where branches lie closer together than their widths, heat also passes between them like a wave. That second part, the coherence, comes from the terms of the Green–Kubo formula that join two different branches at one wave vector, each weighted by a Lorentzian of their difference in frequency with the sum of their widths. It is negligible in simple crystals, but its share grows with temperature, and it can dominate in large or soft cells. Both need the modes' widths, and so the cubic part of the energy.

### Polymorph S353

The structure (40 atoms in the primitive cell) is at rest in the potential, and its harmonic constants come from a supercell of 1320 atoms.

#### How anharmonic it is

Six supercells were drawn at each temperature from the harmonic phonons' own distribution of displacements, with zero-point motion and without modes under 0.3 THz. The measure is the rms of the force that the harmonic constants miss, over the rms of the whole force. The test's supercell is smaller than the phonons', and has harmonic constants of its own. Perturbation theory is taken here to be rough where that passes 0.4.

| T (K) | All atoms | Li | Na | Cl | Cu | Ga | Ag | Cs |
| --- | --- | --- | --- | --- | --- | --- | --- | --- |
| 100 | 0.371 | 0.331 | 0.459 | 0.364 | 0.285 | 0.223 | 0.383 | 0.279 |
| 300 | 0.450 | 0.359 | 0.482 | 0.448 | 0.339 | 0.327 | 0.571 | 0.460 |
| 600 | 0.815 | 0.465 | 0.892 | 0.815 | 0.906 | 0.531 | 0.520 | 0.661 |

#### Third-order force constants

Each atom of the primitive cell was moved by ±0.03 Å along each axis, together with each atom within 6.76 Å of it, in a supercell of 160 atoms. That took 61,704 supercells. From the force F on a third atom, Φ = −[F(+,+) − F(+,−) − F(−,+) + F(−,−)]/(4h²), where h is the step. The constants were kept for the 35,140 ordered sets of three atoms, the first in the primitive cell, that all lie within that range of one another. They should not depend on the order of the three, and averaging over the orders changed them by 1.90%. They should also sum to zero over any one atom, since moving the whole crystal costs nothing. The cut-off breaks that rule slightly, and restoring it changed them by 1.61%.

#### Widths

A mode decays into two others, or merges with one, at a rate given by the golden rule, and its width is that rate over 2π. The sum runs over a mesh of 120 wave vectors, of which 62 are distinct, with tetrahedra for the conservation of energy. Natural isotopes add a width that doesn't depend on temperature. Widths here are full widths in THz, and a lifetime is τ = 1/(2π × width). These are the optical modes at Γ. The rule fails for a mode that is wider than its frequency, and overstates the isotopes' width in a flat branch. No separate long-range electric term is added to the phonons, so the splitting of longitudinal from transverse optical modes is missing at Γ and rough near it.

| Mode | THz | Width at 100 K | 300 K | 600 K | From isotopes | Lifetime at 300 K (ps) |
| --- | --- | --- | --- | --- | --- | --- |
| 4 | 0.67 | 0.0733 | 0.2302 | 0.4627 | 0.0000 | 0.691 |
| 5 | 0.74 | 0.0700 | 0.2196 | 0.4412 | 0.0000 | 0.725 |
| 6 | 0.83 | 0.0411 | 0.1308 | 0.2633 | 0.0000 | 1.22 |
| 7 | 0.87 | 0.0582 | 0.1866 | 0.3759 | 0.0001 | 0.853 |
| 8 | 0.94 | 0.0261 | 0.0849 | 0.1714 | 0.0000 | 1.87 |
| 9 | 0.95 | 0.0445 | 0.1444 | 0.2913 | 0.0000 | 1.10 |
| 10 | 1.00 | 0.0263 | 0.0843 | 0.1697 | 0.0001 | 1.89 |
| 11 | 1.12 | 0.0487 | 0.1569 | 0.3161 | 0.0000 | 1.01 |
| 12 | 1.14 | 0.0496 | 0.1591 | 0.3204 | 0.0001 | 1.000 |
| 13 | 1.18 | 0.0496 | 0.1574 | 0.3167 | 0.0001 | 1.01 |
| 14 | 1.21 | 0.0395 | 0.1278 | 0.2576 | 0.0000 | 1.25 |
| 15 | 1.30 | 0.1062 | 0.3382 | 0.6805 | 0.0001 | 0.471 |
| 16 | 1.33 | 0.0450 | 0.1420 | 0.2856 | 0.0000 | 1.12 |
| 17 | 1.39 | 0.0395 | 0.1248 | 0.2511 | 0.0001 | 1.27 |
| 18 | 1.41 | 0.0583 | 0.1851 | 0.3725 | 0.0001 | 0.859 |
| 19 | 1.47 | 0.0749 | 0.2410 | 0.4854 | 0.0000 | 0.660 |
| 20 | 1.49 | 0.0498 | 0.1574 | 0.3164 | 0.0001 | 1.01 |
| 21 | 1.56 | 0.0768 | 0.2415 | 0.4853 | 0.0001 | 0.659 |
| 22 | 1.57 | 0.0782 | 0.2415 | 0.4846 | 0.0001 | 0.659 |
| 23 | 1.62 | 0.0483 | 0.1559 | 0.3142 | 0.0001 | 1.02 |
| 24 | 1.65 | 0.0851 | 0.2711 | 0.5458 | 0.0005 | 0.586 |
| 25 | 1.73 | 0.1083 | 0.3407 | 0.6848 | 0.0002 | 0.467 |
| 26 | 1.74 | 0.0993 | 0.3155 | 0.6347 | 0.0006 | 0.503 |
| 27 | 1.77 | 0.0593 | 0.1920 | 0.3872 | 0.0002 | 0.828 |
| 28 | 1.78 | 0.0467 | 0.1492 | 0.3006 | 0.0004 | 1.06 |
| 29 | 1.79 | 0.0401 | 0.1298 | 0.2617 | 0.0003 | 1.22 |
| 30 | 1.86 | 0.0569 | 0.1842 | 0.3713 | 0.0001 | 0.864 |
| 31 | 1.95 | 0.0847 | 0.2732 | 0.5508 | 0.0001 | 0.582 |
| 32 | 1.97 | 0.0974 | 0.3070 | 0.6177 | 0.0009 | 0.517 |
| 33 | 2.01 | 0.0740 | 0.2351 | 0.4730 | 0.0007 | 0.675 |
| 34 | 2.07 | 0.1181 | 0.3726 | 0.7491 | 0.0020 | 0.425 |
| 35 | 2.13 | 0.1286 | 0.4018 | 0.8071 | 0.0018 | 0.394 |
| 36 | 2.16 | 0.1295 | 0.4071 | 0.8182 | 0.0005 | 0.391 |
| 37 | 2.24 | 0.1387 | 0.4329 | 0.8695 | 0.0008 | 0.367 |
| 38 | 2.28 | 0.1215 | 0.3805 | 0.7647 | 0.0029 | 0.415 |
| 39 | 2.33 | 0.1105 | 0.3523 | 0.7091 | 0.0010 | 0.451 |
| 40 | 2.44 | 0.1213 | 0.3778 | 0.7592 | 0.0016 | 0.420 |
| 41 | 2.45 | 0.1059 | 0.3365 | 0.6771 | 0.0011 | 0.471 |
| 42 | 2.49 | 0.1095 | 0.3386 | 0.6795 | 0.0025 | 0.467 |
| 43 | 2.52 | 0.1051 | 0.3328 | 0.6697 | 0.0052 | 0.471 |
| 44 | 2.56 | 0.1118 | 0.3502 | 0.7039 | 0.0010 | 0.453 |
| 45 | 2.62 | 0.0833 | 0.2646 | 0.5326 | 0.0018 | 0.597 |
| 46 | 2.65 | 0.0813 | 0.2542 | 0.5108 | 0.0012 | 0.623 |
| 47 | 2.68 | 0.1074 | 0.3315 | 0.6653 | 0.0030 | 0.476 |
| 48 | 2.72 | 0.1174 | 0.3623 | 0.7271 | 0.0023 | 0.436 |
| 49 | 2.80 | 0.0881 | 0.2777 | 0.5585 | 0.0030 | 0.567 |
| 50 | 2.88 | 0.1013 | 0.3164 | 0.6359 | 0.0008 | 0.502 |
| 51 | 2.91 | 0.0978 | 0.3015 | 0.6051 | 0.0043 | 0.520 |
| 52 | 2.96 | 0.0840 | 0.2599 | 0.5218 | 0.0031 | 0.605 |
| 53 | 3.00 | 0.1479 | 0.4522 | 0.9065 | 0.0051 | 0.348 |
| 54 | 3.04 | 0.1260 | 0.3902 | 0.7841 | 0.0006 | 0.407 |
| 55 | 3.10 | 0.0980 | 0.3064 | 0.6158 | 0.0050 | 0.511 |
| 56 | 3.14 | 0.0918 | 0.2829 | 0.5677 | 0.0193 | 0.527 |
| 57 | 3.17 | 0.1138 | 0.3471 | 0.6958 | 0.0017 | 0.456 |
| 58 | 3.21 | 0.0900 | 0.2778 | 0.5575 | 0.0016 | 0.570 |
| 59 | 3.25 | 0.1140 | 0.3512 | 0.7047 | 0.0016 | 0.451 |
| 60 | 3.34 | 0.0969 | 0.2957 | 0.5929 | 0.0018 | 0.535 |
| 61 | 3.35 | 0.1209 | 0.3673 | 0.7361 | 0.0028 | 0.430 |
| 62 | 3.40 | 0.2052 | 0.6169 | 1.2353 | 0.0065 | 0.255 |
| 63 | 3.47 | 0.1087 | 0.3329 | 0.6682 | 0.0058 | 0.470 |
| 64 | 3.49 | 0.0891 | 0.2762 | 0.5547 | 0.0058 | 0.564 |
| 65 | 3.51 | 0.1423 | 0.4304 | 0.8622 | 0.0073 | 0.364 |
| 66 | 3.58 | 0.0914 | 0.2781 | 0.5575 | 0.0058 | 0.561 |
| 67 | 3.60 | 0.1589 | 0.4717 | 0.9431 | 0.0086 | 0.331 |
| 68 | 3.66 | 0.1543 | 0.4703 | 0.9430 | 0.0016 | 0.337 |
| 69 | 3.68 | 0.1785 | 0.5303 | 1.0602 | 0.0061 | 0.297 |
| 70 | 3.76 | 0.1297 | 0.3925 | 0.7862 | 0.0086 | 0.397 |
| 71 | 3.84 | 0.1918 | 0.5668 | 1.1330 | 0.0102 | 0.276 |
| 72 | 3.88 | 0.1592 | 0.4713 | 0.9421 | 0.0333 | 0.315 |
| 73 | 3.91 | 0.1426 | 0.4306 | 0.8623 | 0.0077 | 0.363 |
| 74 | 3.94 | 0.1188 | 0.3523 | 0.7043 | 0.0055 | 0.445 |
| 75 | 4.05 | 0.1203 | 0.3631 | 0.7273 | 0.0061 | 0.431 |
| 76 | 4.09 | 0.1382 | 0.4123 | 0.8248 | 0.0063 | 0.380 |
| 77 | 4.12 | 0.1218 | 0.3655 | 0.7316 | 0.0033 | 0.431 |
| 78 | 4.17 | 0.1365 | 0.4047 | 0.8090 | 0.0109 | 0.383 |
| 79 | 4.23 | 0.1194 | 0.3549 | 0.7096 | 0.0243 | 0.420 |
| 80 | 4.25 | 0.1074 | 0.3199 | 0.6399 | 0.0094 | 0.483 |
| 81 | 4.39 | 0.1400 | 0.4081 | 0.8144 | 0.0174 | 0.374 |
| 82 | 4.46 | 0.1270 | 0.3713 | 0.7412 | 0.0115 | 0.416 |
| 83 | 4.53 | 0.1437 | 0.4255 | 0.8507 | 0.0018 | 0.373 |
| 84 | 4.58 | 0.1326 | 0.3905 | 0.7802 | 0.0347 | 0.374 |
| 85 | 4.61 | 0.1471 | 0.4299 | 0.8580 | 0.0080 | 0.363 |
| 86 | 4.75 | 0.1814 | 0.5223 | 1.0409 | 0.0051 | 0.302 |
| 87 | 4.80 | 0.1095 | 0.3215 | 0.6422 | 0.0041 | 0.489 |
| 88 | 4.91 | 0.1335 | 0.3991 | 0.7989 | 0.0041 | 0.395 |
| 89 | 4.94 | 0.1599 | 0.4785 | 0.9581 | 0.0029 | 0.331 |
| 90 | 5.09 | 0.1606 | 0.4852 | 0.9723 | 0.0000 | 0.328 |
| 91 | 5.19 | 0.1775 | 0.5345 | 1.0703 | 0.0098 | 0.292 |
| 92 | 5.42 | 0.1402 | 0.4118 | 0.8231 | 0.0000 | 0.386 |
| 93 | 5.45 | 0.1606 | 0.4790 | 0.9586 | 0.0000 | 0.332 |
| 94 | 5.48 | 0.1421 | 0.4168 | 0.8328 | 0.0314 | 0.355 |
| 95 | 5.54 | 0.1029 | 0.3025 | 0.6047 | 0.0049 | 0.518 |
| 96 | 5.64 | 0.1149 | 0.3542 | 0.7118 | 0.0021 | 0.447 |
| 97 | 5.77 | 0.1147 | 0.3336 | 0.6659 | 0.0542 | 0.410 |
| 98 | 5.80 | 0.1181 | 0.3413 | 0.6806 | 0.0001 | 0.466 |
| 99 | 5.88 | 0.1578 | 0.4534 | 0.9034 | 0.0019 | 0.350 |
| 100 | 5.95 | 0.1303 | 0.3701 | 0.7366 | 0.0064 | 0.423 |
| 101 | 6.01 | 0.0875 | 0.2556 | 0.5106 | 0.0048 | 0.611 |
| 102 | 6.06 | 0.1294 | 0.3684 | 0.7336 | 0.0160 | 0.414 |
| 103 | 6.16 | 0.1496 | 0.4202 | 0.8350 | 0.0001 | 0.379 |
| 104 | 6.30 | 0.1750 | 0.4938 | 0.9818 | 0.0000 | 0.322 |
| 105 | 6.43 | 0.1073 | 0.3202 | 0.6415 | 0.0259 | 0.460 |
| 106 | 6.50 | 0.1072 | 0.2955 | 0.5862 | 0.0099 | 0.521 |
| 107 | 6.54 | 0.1265 | 0.3532 | 0.7013 | 0.0060 | 0.443 |
| 108 | 6.58 | 0.1527 | 0.4175 | 0.8274 | 0.0078 | 0.374 |
| 109 | 6.73 | 0.1738 | 0.4974 | 0.9906 | 0.0075 | 0.315 |
| 110 | 6.84 | 0.1167 | 0.3200 | 0.6343 | 0.0000 | 0.497 |
| 111 | 6.92 | 0.1078 | 0.3044 | 0.6054 | 0.0058 | 0.513 |
| 112 | 7.16 | 0.1608 | 0.4330 | 0.8563 | 0.0023 | 0.366 |
| 113 | 7.53 | 0.1360 | 0.3859 | 0.7683 | 0.0000 | 0.412 |
| 114 | 7.69 | 0.1191 | 0.3210 | 0.6348 | 0.0013 | 0.494 |
| 115 | 8.04 | 0.0785 | 0.2072 | 0.4089 | 0.2429 | 0.354 |
| 116 | 8.47 | 0.1773 | 0.5032 | 1.0022 | 0.0000 | 0.316 |
| 117 | 8.95 | 0.1557 | 0.4260 | 0.8454 | 0.0000 | 0.374 |
| 118 | 9.42 | 0.1685 | 0.4483 | 0.8863 | 0.7675 | 0.131 |
| 119 | 9.47 | 0.1534 | 0.3642 | 0.7084 | 0.0241 | 0.410 |
| 120 | 11.05 | 0.1774 | 0.4198 | 0.8148 | 0.0000 | 0.379 |

Over the whole mesh at 300 K, with the branches numbered by frequency and the means weighted by heat capacity:

| Branch | Mean THz | Heat capacity (kJ/(m³ K)) | Mean speed (km/s) | Mean width (THz) | Particle conductivity (mW/(m K)) |
| --- | --- | --- | --- | --- | --- |
| 1 | 0.52 | 11.4 | 0.752 | 0.1014 | 7.9 |
| 2 | 0.59 | 11.4 | 0.771 | 0.0997 | 11.6 |
| 3 | 0.70 | 11.4 | 0.518 | 0.1245 | 4.0 |
| 4 | 0.76 | 11.5 | 0.382 | 0.1369 | 0.9 |
| 5 | 0.82 | 11.5 | 0.298 | 0.1411 | 0.5 |
| 6 | 0.88 | 11.5 | 0.338 | 0.1260 | 1.1 |
| 7 | 0.94 | 11.5 | 0.270 | 0.1242 | 0.5 |
| 8 | 0.99 | 11.5 | 0.310 | 0.1231 | 0.6 |
| 9 | 1.04 | 11.5 | 0.250 | 0.1190 | 0.5 |
| 10 | 1.08 | 11.5 | 0.228 | 0.1312 | 0.3 |
| 11 | 1.13 | 11.5 | 0.208 | 0.1363 | 0.3 |
| 12 | 1.17 | 11.5 | 0.199 | 0.1444 | 0.2 |
| 13 | 1.20 | 11.5 | 0.209 | 0.1365 | 0.3 |
| 14 | 1.25 | 11.5 | 0.211 | 0.1538 | 0.2 |
| 15 | 1.30 | 11.5 | 0.222 | 0.1527 | 0.3 |
| 16 | 1.34 | 11.5 | 0.220 | 0.1620 | 0.2 |
| 17 | 1.38 | 11.5 | 0.229 | 0.1701 | 0.2 |
| 18 | 1.42 | 11.5 | 0.196 | 0.1793 | 0.2 |
| 19 | 1.46 | 11.5 | 0.203 | 0.1815 | 0.2 |
| 20 | 1.50 | 11.5 | 0.215 | 0.1815 | 0.2 |
| 21 | 1.53 | 11.5 | 0.229 | 0.1971 | 0.2 |
| 22 | 1.57 | 11.5 | 0.192 | 0.2037 | 0.2 |
| 23 | 1.60 | 11.5 | 0.191 | 0.2053 | 0.1 |
| 24 | 1.64 | 11.5 | 0.195 | 0.1978 | 0.2 |
| 25 | 1.67 | 11.5 | 0.220 | 0.2137 | 0.2 |
| 26 | 1.71 | 11.5 | 0.187 | 0.2318 | 0.1 |
| 27 | 1.75 | 11.5 | 0.185 | 0.2218 | 0.1 |
| 28 | 1.79 | 11.4 | 0.167 | 0.2187 | 0.1 |
| 29 | 1.83 | 11.4 | 0.169 | 0.2175 | 0.1 |
| 30 | 1.88 | 11.4 | 0.199 | 0.2594 | 0.1 |
| 31 | 1.92 | 11.4 | 0.165 | 0.3681 | 0.1 |
| 32 | 1.97 | 11.4 | 0.184 | 0.3454 | 0.1 |
| 33 | 2.01 | 11.4 | 0.176 | 0.3343 | 0.1 |
| 34 | 2.06 | 11.4 | 0.222 | 0.3329 | 0.1 |
| 35 | 2.11 | 11.4 | 0.234 | 0.3539 | 0.1 |
| 36 | 2.16 | 11.4 | 0.242 | 0.3925 | 0.1 |
| 37 | 2.23 | 11.4 | 0.254 | 0.3689 | 0.2 |
| 38 | 2.28 | 11.4 | 0.198 | 0.3379 | 0.1 |
| 39 | 2.35 | 11.4 | 0.187 | 0.3321 | 0.1 |
| 40 | 2.39 | 11.4 | 0.207 | 0.3490 | 0.1 |
| 41 | 2.43 | 11.4 | 0.193 | 0.3318 | 0.1 |
| 42 | 2.48 | 11.4 | 0.179 | 0.3282 | 0.1 |
| 43 | 2.52 | 11.4 | 0.165 | 0.3252 | 0.1 |
| 44 | 2.58 | 11.4 | 0.142 | 0.3559 | 0.0 |
| 45 | 2.62 | 11.4 | 0.167 | 0.3488 | 0.1 |
| 46 | 2.66 | 11.4 | 0.182 | 0.3190 | 0.1 |
| 47 | 2.70 | 11.3 | 0.138 | 0.3280 | 0.0 |
| 48 | 2.74 | 11.3 | 0.181 | 0.3177 | 0.1 |
| 49 | 2.80 | 11.3 | 0.209 | 0.3227 | 0.1 |
| 50 | 2.85 | 11.3 | 0.184 | 0.3048 | 0.1 |
| 51 | 2.90 | 11.3 | 0.154 | 0.3048 | 0.1 |
| 52 | 2.95 | 11.3 | 0.184 | 0.3237 | 0.1 |
| 53 | 3.00 | 11.3 | 0.194 | 0.3359 | 0.1 |
| 54 | 3.07 | 11.3 | 0.167 | 0.3117 | 0.1 |
| 55 | 3.11 | 11.3 | 0.175 | 0.3140 | 0.1 |
| 56 | 3.14 | 11.3 | 0.147 | 0.3261 | 0.1 |
| 57 | 3.18 | 11.3 | 0.176 | 0.3374 | 0.1 |
| 58 | 3.22 | 11.3 | 0.200 | 0.3286 | 0.1 |
| 59 | 3.26 | 11.3 | 0.122 | 0.3350 | 0.0 |
| 60 | 3.31 | 11.3 | 0.180 | 0.3587 | 0.1 |
| 61 | 3.36 | 11.3 | 0.194 | 0.3650 | 0.1 |
| 62 | 3.41 | 11.2 | 0.185 | 0.3422 | 0.1 |
| 63 | 3.47 | 11.2 | 0.148 | 0.4005 | 0.0 |
| 64 | 3.51 | 11.2 | 0.149 | 0.4065 | 0.0 |
| 65 | 3.55 | 11.2 | 0.178 | 0.3915 | 0.1 |
| 66 | 3.59 | 11.2 | 0.167 | 0.4024 | 0.1 |
| 67 | 3.63 | 11.2 | 0.141 | 0.4530 | 0.0 |
| 68 | 3.68 | 11.2 | 0.180 | 0.4221 | 0.1 |
| 69 | 3.73 | 11.2 | 0.182 | 0.4557 | 0.1 |
| 70 | 3.77 | 11.2 | 0.181 | 0.4609 | 0.1 |
| 71 | 3.83 | 11.2 | 0.200 | 0.4822 | 0.1 |
| 72 | 3.88 | 11.2 | 0.145 | 0.4907 | 0.0 |
| 73 | 3.92 | 11.2 | 0.201 | 0.4620 | 0.1 |
| 74 | 3.97 | 11.1 | 0.214 | 0.4174 | 0.1 |
| 75 | 4.02 | 11.1 | 0.242 | 0.3861 | 0.1 |
| 76 | 4.08 | 11.1 | 0.209 | 0.4094 | 0.1 |
| 77 | 4.14 | 11.1 | 0.190 | 0.4083 | 0.1 |
| 78 | 4.18 | 11.1 | 0.147 | 0.3712 | 0.0 |
| 79 | 4.23 | 11.1 | 0.157 | 0.4081 | 0.0 |
| 80 | 4.29 | 11.1 | 0.187 | 0.3935 | 0.1 |
| 81 | 4.38 | 11.1 | 0.217 | 0.3745 | 0.1 |
| 82 | 4.45 | 11.1 | 0.189 | 0.3937 | 0.1 |
| 83 | 4.50 | 11.0 | 0.179 | 0.4090 | 0.1 |
| 84 | 4.56 | 11.0 | 0.128 | 0.4480 | 0.0 |
| 85 | 4.63 | 11.0 | 0.219 | 0.4143 | 0.1 |
| 86 | 4.75 | 11.0 | 0.234 | 0.4277 | 0.1 |
| 87 | 4.83 | 11.0 | 0.249 | 0.5261 | 0.1 |
| 88 | 4.92 | 10.9 | 0.175 | 0.5798 | 0.0 |
| 89 | 5.02 | 10.9 | 0.206 | 0.4790 | 0.1 |
| 90 | 5.15 | 10.9 | 0.178 | 0.5606 | 0.0 |
| 91 | 5.24 | 10.9 | 0.168 | 0.5025 | 0.0 |
| 92 | 5.38 | 10.8 | 0.129 | 0.3899 | 0.0 |
| 93 | 5.48 | 10.8 | 0.083 | 0.4520 | 0.0 |
| 94 | 5.52 | 10.8 | 0.149 | 0.4371 | 0.0 |
| 95 | 5.59 | 10.8 | 0.175 | 0.3987 | 0.1 |
| 96 | 5.69 | 10.8 | 0.178 | 0.3891 | 0.1 |
| 97 | 5.76 | 10.7 | 0.093 | 0.4110 | 0.0 |
| 98 | 5.84 | 10.7 | 0.183 | 0.3902 | 0.1 |
| 99 | 5.93 | 10.7 | 0.205 | 0.4043 | 0.1 |
| 100 | 5.99 | 10.7 | 0.164 | 0.3871 | 0.0 |
| 101 | 6.06 | 10.7 | 0.171 | 0.3842 | 0.1 |
| 102 | 6.13 | 10.6 | 0.163 | 0.4436 | 0.1 |
| 103 | 6.22 | 10.6 | 0.217 | 0.4464 | 0.1 |
| 104 | 6.33 | 10.6 | 0.123 | 0.4339 | 0.0 |
| 105 | 6.45 | 10.6 | 0.118 | 0.3436 | 0.0 |
| 106 | 6.51 | 10.5 | 0.113 | 0.3697 | 0.0 |
| 107 | 6.56 | 10.5 | 0.164 | 0.3733 | 0.0 |
| 108 | 6.70 | 10.5 | 0.286 | 0.4675 | 0.1 |
| 109 | 6.79 | 10.5 | 0.205 | 0.4472 | 0.1 |
| 110 | 6.93 | 10.4 | 0.330 | 0.3695 | 0.2 |
| 111 | 7.06 | 10.4 | 0.466 | 0.3943 | 0.4 |
| 112 | 7.26 | 10.3 | 0.389 | 0.4578 | 0.2 |
| 113 | 7.59 | 10.2 | 0.252 | 0.5116 | 0.1 |
| 114 | 7.73 | 10.2 | 0.197 | 0.3627 | 0.1 |
| 115 | 8.06 | 10.1 | 0.174 | 0.3533 | 0.1 |
| 116 | 8.52 | 9.9 | 0.251 | 0.7165 | 0.1 |
| 117 | 9.13 | 9.7 | 0.449 | 0.8765 | 0.2 |
| 118 | 9.45 | 9.6 | 0.161 | 1.9478 | 0.0 |
| 119 | 9.54 | 9.5 | 0.210 | 0.6227 | 0.1 |
| 120 | 11.09 | 8.9 | 0.249 | 3.5164 | 0.0 |

The heat capacity comes to 1.33 MJ/(m³ K), and the last column to 0.0383 W/(m K). The mean mode moves at 0.21 km/s and has a width of 0.37 THz, against a mean spacing between branches of 11.20/120 = 0.093 THz. Weighted by the particle conductivity, the median speed is 1.07 km/s, the median lifetime 2.0 ps and the median mean free path 2.5 nm.

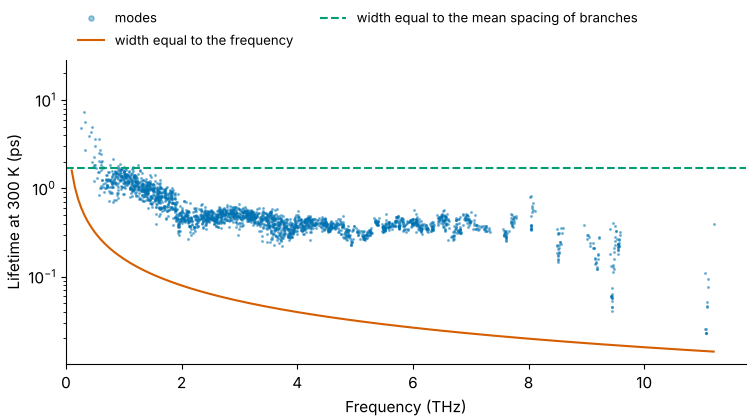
The lifetimes at 300 K of 2,500 modes of S353, picked at random from the mesh's distinct wave vectors. Modes below the dashed line overlap their neighbours, as do some above it where branches crowd. Below the solid line a mode would hardly oscillate, and none of those drawn lies there.

#### The conductivity

Conductivities are in W/(m K). x, y and z are the Cartesian axes in which the conventional cell's unit vectors are a = (1.000, 0.000, 0.000), b = (0.010, 1.000, 0.001), c = (0.220, 0.223, 0.950).

| T (K) | xx | yy | zz | yz | xz | xy | Mean as particles | Mean between branches | Mean in total | Width ÷ frequency, capped at 100%, mean by heat capacity |
| --- | --- | --- | --- | --- | --- | --- | --- | --- | --- | --- |
| 50 | 0.390 | 0.297 | 0.276 | 0.018 | −0.023 | −0.025 | 0.242 | 0.080 | 0.321 | 1.9% |
| 100 | 0.307 | 0.247 | 0.239 | 0.014 | −0.019 | −0.012 | 0.114 | 0.150 | 0.264 | 3.7% |
| 150 | 0.293 | 0.243 | 0.238 | 0.012 | −0.017 | −0.008 | 0.076 | 0.182 | 0.258 | 5.5% |
| 200 | 0.286 | 0.242 | 0.240 | 0.011 | −0.017 | −0.006 | 0.057 | 0.199 | 0.256 | 7.3% |
| 300 | 0.279 | 0.242 | 0.242 | 0.009 | −0.015 | −0.004 | 0.038 | 0.216 | 0.254 | 10.8% |
| 400 | 0.274 | 0.242 | 0.242 | 0.008 | −0.013 | −0.003 | 0.029 | 0.224 | 0.253 | 14.4% |
| 500 | 0.270 | 0.242 | 0.242 | 0.008 | −0.012 | −0.002 | 0.023 | 0.228 | 0.251 | 17.9% |
| 600 | 0.266 | 0.241 | 0.242 | 0.007 | −0.011 | −0.002 | 0.019 | 0.230 | 0.250 | 21.5% |
| 750 | 0.260 | 0.239 | 0.241 | 0.007 | −0.010 | −0.001 | 0.015 | 0.231 | 0.247 | 26.9% |
| 900 | 0.255 | 0.236 | 0.239 | 0.007 | −0.009 | 0.000 | 0.013 | 0.231 | 0.244 | 32.2% |

At 300 K the principal values are 0.231, 0.246 and 0.285, and the terms between branches give 85% of the mean. From 300 to 600 K the mean goes as T to the power −0.03, where particles with a classical heat capacity would give −1. The value at 50 K hangs on few modes, and is the least sure.

With the heat capacity C, the mean conductivity gives the diffusivity κ/C, which sets how fast a change of temperature spreads, and the effusivity √(κC), which sets how much heat a surface takes up.

| T (K) | κ (W/(m K)) | C (MJ/(m³ K)) | Diffusivity (mm²/s) | Effusivity (W √s/(m² K)) |
| --- | --- | --- | --- | --- |
| 100 | 0.264 | 1.04 | 0.253 | 520 |
| 300 | 0.254 | 1.33 | 0.191 | 580 |
| 600 | 0.250 | 1.37 | 0.182 | 580 |

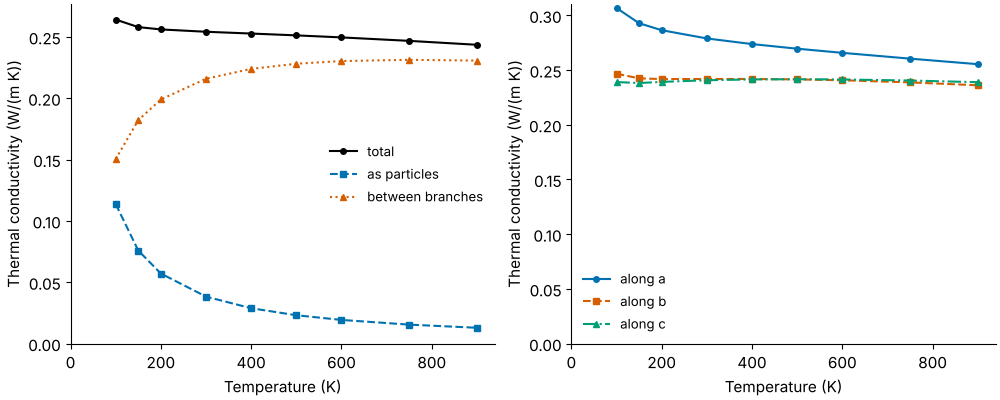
The lattice's thermal conductivity of S353, from the first run (on a mesh, with Lorentzian lines), as the mean over directions with its two parts (left), and in total along the conventional cell's axes (right).

#### Which phonons carry it

| Frequency (THz) | Particle conductivity at 300 K (mW/(m K)) |
| --- | --- |
| 0.00 to 0.56 | 18.7 |
| 0.56 to 1.12 | 9.3 |
| 1.12 to 1.68 | 3.0 |
| 1.68 to 2.24 | 1.3 |
| 2.24 to 2.80 | 0.9 |
| 2.80 to 3.36 | 0.8 |
| 3.36 to 3.92 | 0.6 |
| 3.92 to 4.48 | 0.7 |
| 4.48 to 5.04 | 0.4 |
| 5.04 to 5.60 | 0.2 |
| 5.60 to 6.16 | 0.4 |
| 6.16 to 6.72 | 0.3 |
| 6.72 to 7.28 | 0.9 |
| 7.28 to 7.84 | 0.2 |
| 7.84 to 8.40 | 0.1 |
| 8.40 to 8.96 | 0.1 |
| 8.96 to 9.52 | 0.2 |
| 9.52 to 10.08 | 0.0 |
| 10.08 to 10.64 | 0.0 |
| 10.64 to 11.20 | 0.0 |

| Mean free path up to (nm) | Share of the particle conductivity |
| --- | --- |
| 0.060 | 1.5% |
| 0.12 | 9.0% |
| 0.24 | 20.1% |
| 0.48 | 29.9% |
| 0.96 | 38.7% |
| 1.9 | 46.9% |
| 3.9 | 59.6% |
| 7.7 | 83.7% |
| 15 | 90.7% |

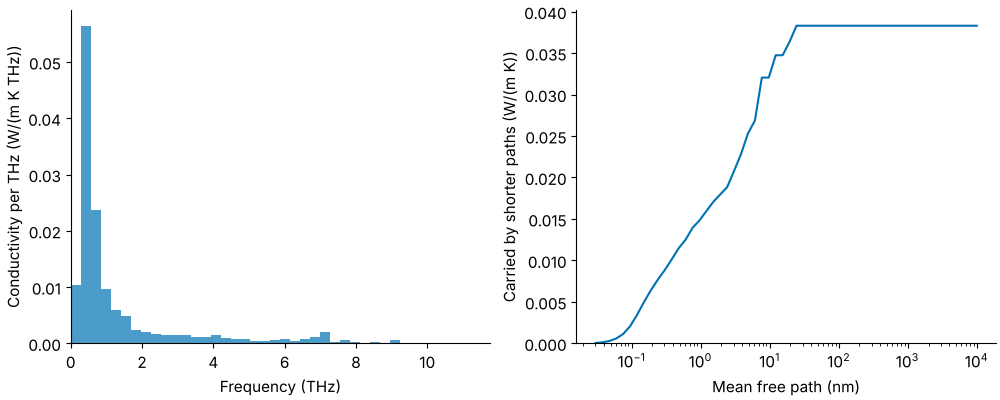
Which phonons of S353 carry the particle part of the conductivity at 300 K, by frequency (left) and accumulated over mean free path (right). Half of it comes from under 0.6 THz, and half from paths shorter than 2.5 nm.

Walls a distance L apart add a rate of about v/L to each mode. This is the mean conductivity with them, taking the terms between branches as unchanged, beside that of an isotopically pure crystal.

| T (K) | Large crystal | L = 10 nm | L = 30 nm | L = 100 nm | L = 1,000 nm | No isotopes |
| --- | --- | --- | --- | --- | --- | --- |
| 100 | 0.264 | 0.215 | 0.234 | 0.251 | 0.262 | 0.265 |
| 300 | 0.254 | 0.245 | 0.250 | 0.253 | 0.254 | 0.255 |
| 600 | 0.250 | 0.247 | 0.248 | 0.249 | 0.249 | 0.250 |

#### Convergence

At 300 K, as means over directions in W/(m K):

| Run | Wave vectors | Range of the constants (Å) | As particles | Between branches | Total |
| --- | --- | --- | --- | --- | --- |
| Main | 120 | 6.76 | 0.038 | 0.216 | 0.254 |
| Coarser mesh | 48 | 6.76 | 0.031 | 0.216 | 0.247 |
| Coarser mesh and shorter range | 48 | 5.54 | 0.032 | 0.215 | 0.247 |

The runs' differences give an error bar on the mean at 300 K. Where the finer mesh gives more, what a mesh misses is taken to go as its spacing.

| Source | Arithmetic | Change (W/(m K)) |
| --- | --- | --- |
| Mesh, carried on to an endless one | (0.254 − 0.247)/(∛(120/48) − 1) | 0.020 |
| Range of the constants | 0.247 − 0.247 | 0.000 |

The root of the sum of their squares is 0.020 W/(m K).

A finite mesh misses the longest sound waves, and relaxation times treat collisions that keep the crystal momentum as if they resisted the flow. Both tend to make the value too low, and leaving out four-phonon scattering and defects makes it too high.

### The polymorph's values

At 300 K the mean is 0.254 ± 0.020 W/(m K). That bar is the mean's alone, and covers the mesh and the range of the third-order constants, but those constants weren't tested against DFT for S353. It doesn't cover the harmonic supercell's size, four-phonon scattering, the shift of frequencies with temperature or defects, which may matter more.

At 300 K S353 conducts 0.279, 0.242 and 0.241 W/(m K) along its conventional axes a, b and c. Half of its particle part comes from mean free paths under 2.5 nm, and grains of 30 nm would bring the mean down to 0.250 W/(m K).

In S353 the modes' widths at 300 K average 11% of their frequencies, counting none as over 100%, and modes wider than their frequency hold 0.0% of the heat capacity. The theory takes the widths to be small, so the value is far rougher than its bar. In S353 45% of the rms force at 300 K isn't harmonic, so its values at that temperature and above are rough. For Na in S353 46% of the rms force isn't harmonic at 100 K, so that element's motion is rough from there. No separate long-range electric term is added to the phonons, so the splitting of longitudinal from transverse optical modes is missing at Γ and rough near it. The values are for a perfect crystal, and assume that the phase survives at each temperature.

The terms between branches here have Lorentzian lines, which overstate the pairs of modes that lie far apart in frequency. A rough test took the modes as damped oscillators instead, with 16 wave vectors, a small supercell and the widths found before. At 300 K it lowers the mean conductivity of S353 by 6%, or 6% in the worst direction. So the values with Lorentzians are probably too high by about that much, which their bars don't cover.

Further known sources of error: the Lorentzian lines, which overstate the terms between branches.

## Powder patterns and thermal motion of polymorph S353

DFT here is VASP in r²SCAN+rVV10.

The phonons here are calculated in the learned interatomic potential that was used for the structure search.

A powder pattern is how a laboratory would recognise the phase. The lines' places follow from the cell by Bragg's law, λ = 2d sin θ, and their strengths from the structure factor F = Σ f·exp(−2π² g·U·g)·exp(2πi g·r), summed over the atoms. Here g is the reciprocal vector of length 1/d, r an atom's place, U its tensor of mean square displacements, and f its scattering strength. For X-rays f starts at the atomic number and falls with sin θ/λ, and for neutrons it's a fixed length, which doesn't grow with the atomic number. Both come from standard tables for neutral, natural atoms. The wavelength is set to λ = 1.5406 Å (copper Kα₁) throughout.

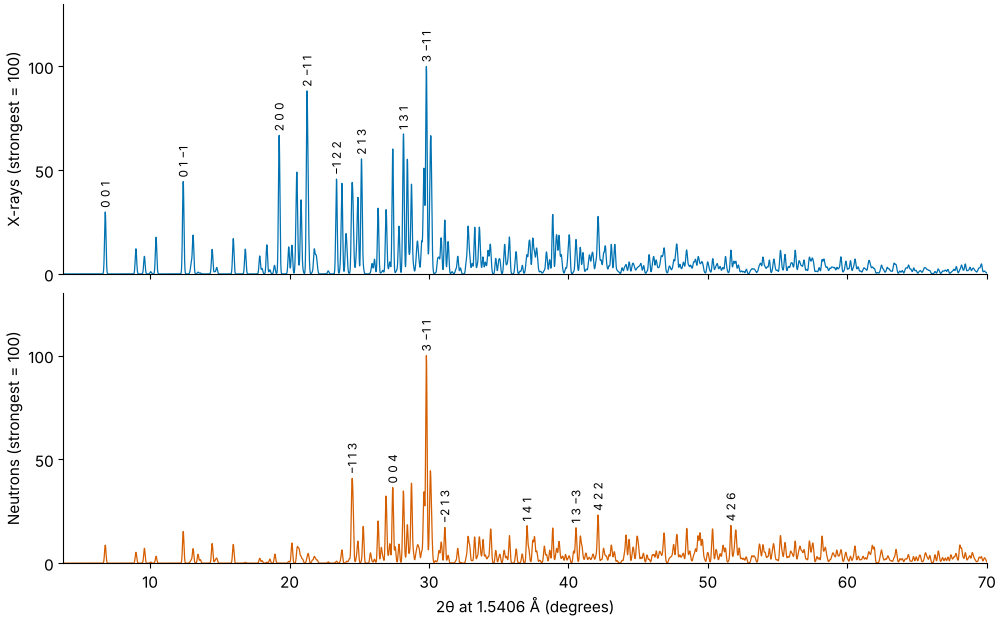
The calculated powder pattern of S353, for X-rays (top) and neutrons (bottom). Lines are given a full width of 0.12°, and some strong peaks are labelled, in the conventional cell of S353, by the reflection that adds the most at their top.

### Polymorph S353

DFT's static cell, in P1, has a = 9.161, b = 10.051 and c = 13.672 Å, with α = 76.7°, β = 77.1° and γ = 89.6°. The thermal strain comes from the learned potential's phonons in twelve strained cells. To first order it is the elastic compliance times Σ E·γ/V, where E is a mode's energy with its zero-point part, γ its Grüneisen tensor and V the volume. At 300 K that gives 3.20%, 0.11% and −0.13% along a, b and c. The cell then has a = 9.455, b = 10.062 and c = 13.655 Å, with α = 77.9°, β = 77.2° and γ = 89.7°, which is 3.7% larger in volume. The fractional coordinates are left as DFT's.

#### Thermal motion

An atom of mass m has U = Σ E·e·e*/(m·ω²), averaged over the mesh's wave vectors and summed over the branches, where E is a mode's energy with its zero-point part and e the atom's part of its eigenvector. These come from the learned potential's harmonic phonons, on a mesh of 8×8×6. A finite mesh misses a little of the longest waves' motion. At 300 K the distinct sites have the following, in Å², with B = 8π²U for the mean.

| Element and Wyckoff letter | x | y | z | Least U | Middle | Greatest | Mean U | B |
| --- | --- | --- | --- | --- | --- | --- | --- | --- |
| Li a | 0.3065 | 0.6967 | 0.5491 | 0.0289 | 0.0339 | 0.0370 | 0.0333 | 2.63 |
| Na a | 0.6319 | 0.5976 | 0.7692 | 0.0214 | 0.0308 | 0.0894 | 0.0472 | 3.73 |
| Na a | 0.4168 | 0.1220 | 0.0097 | 0.0230 | 0.0277 | 0.0310 | 0.0272 | 2.15 |
| Na a | 0.0219 | 0.9717 | 0.9824 | 0.0245 | 0.0386 | 0.0463 | 0.0365 | 2.88 |
| Na a | 0.6318 | 0.8163 | 0.9729 | 0.0269 | 0.0277 | 0.0339 | 0.0295 | 2.33 |
| Na a | 0.6260 | 0.9849 | 0.2230 | 0.0266 | 0.0281 | 0.0339 | 0.0295 | 2.33 |
| Na a | 0.9661 | 0.5510 | 0.5749 | 0.0256 | 0.0380 | 0.0669 | 0.0435 | 3.43 |
| Na a | 0.3855 | 0.9321 | 0.7649 | 0.0247 | 0.0327 | 0.0364 | 0.0313 | 2.47 |
| Na a | 0.0095 | 0.7756 | 0.7557 | 0.0274 | 0.0315 | 0.0427 | 0.0339 | 2.67 |
| Cl a | 0.9267 | 0.5012 | 0.7799 | 0.0251 | 0.0311 | 0.0346 | 0.0303 | 2.39 |
| Cl a | 0.1248 | 0.2106 | 0.0140 | 0.0246 | 0.0261 | 0.0304 | 0.0270 | 2.13 |
| Cl a | 0.3250 | 0.6922 | 0.7251 | 0.0227 | 0.0355 | 0.0409 | 0.0330 | 2.61 |
| Cl a | 0.5162 | 0.3717 | 0.9033 | 0.0200 | 0.0248 | 0.0415 | 0.0287 | 2.27 |
| Cl a | 0.7097 | 0.0499 | 0.0112 | 0.0241 | 0.0252 | 0.0281 | 0.0258 | 2.04 |
| Cl a | 0.9243 | 0.7209 | 0.9701 | 0.0259 | 0.0263 | 0.0339 | 0.0287 | 2.27 |
| Cl a | 0.9493 | 0.4981 | 0.2366 | 0.0241 | 0.0324 | 0.0655 | 0.0407 | 3.21 |
| Cl a | 0.3324 | 0.8866 | 0.9759 | 0.0243 | 0.0282 | 0.0448 | 0.0324 | 2.56 |
| Cl a | 0.5433 | 0.6176 | 0.1489 | 0.0280 | 0.0329 | 0.0530 | 0.0380 | 3.00 |
| Cl a | 0.6867 | 0.1965 | 0.3019 | 0.0256 | 0.0347 | 0.0404 | 0.0335 | 2.65 |
| Cl a | 0.9119 | 0.9002 | 0.2155 | 0.0246 | 0.0393 | 0.0691 | 0.0443 | 3.50 |
| Cl a | 0.0770 | 0.8090 | 0.5390 | 0.0270 | 0.0317 | 0.0457 | 0.0348 | 2.75 |
| Cl a | 0.3439 | 0.0811 | 0.2123 | 0.0239 | 0.0308 | 0.0796 | 0.0448 | 3.53 |
| Cl a | 0.4815 | 0.8109 | 0.4002 | 0.0239 | 0.0258 | 0.0565 | 0.0354 | 2.79 |
| Cl a | 0.6824 | 0.5566 | 0.5875 | 0.0264 | 0.0406 | 0.0953 | 0.0541 | 4.27 |
| Cl a | 0.9119 | 0.2582 | 0.4697 | 0.0236 | 0.0386 | 0.0563 | 0.0395 | 3.12 |
| Cl a | 0.1013 | 0.0320 | 0.7646 | 0.0240 | 0.0270 | 0.0465 | 0.0325 | 2.57 |
| Cl a | 0.2371 | 0.4845 | 0.5051 | 0.0263 | 0.0322 | 0.0357 | 0.0314 | 2.48 |
| Cl a | 0.5061 | 0.1490 | 0.6149 | 0.0260 | 0.0299 | 0.0348 | 0.0303 | 2.39 |
| Cl a | 0.6922 | 0.8521 | 0.7702 | 0.0232 | 0.0262 | 0.0341 | 0.0278 | 2.20 |
| Cu a | 0.1184 | 0.1541 | 0.1867 | 0.0207 | 0.0357 | 0.0825 | 0.0463 | 3.66 |
| Ga a | 0.9499 | 0.2479 | 0.2967 | 0.0198 | 0.0247 | 0.0429 | 0.0291 | 2.30 |
| Ag a | 0.7906 | 0.7125 | 0.1657 | 0.0349 | 0.0402 | 0.0498 | 0.0416 | 3.29 |
| Cs a | 0.7844 | 0.3792 | 0.0425 | 0.0259 | 0.0273 | 0.0340 | 0.0291 | 2.29 |
| Cs a | 0.2727 | 0.3437 | 0.7483 | 0.0240 | 0.0260 | 0.0375 | 0.0292 | 2.30 |
| Cs a | 0.2375 | 0.5472 | 0.0136 | 0.0250 | 0.0320 | 0.0749 | 0.0440 | 3.47 |
| Cs a | 0.7387 | 0.9220 | 0.5048 | 0.0230 | 0.0325 | 0.0440 | 0.0332 | 2.62 |
| Cs a | 0.2143 | 0.7393 | 0.2793 | 0.0247 | 0.0406 | 0.0478 | 0.0377 | 2.98 |
| Cs a | 0.7751 | 0.2033 | 0.7394 | 0.0247 | 0.0303 | 0.0340 | 0.0297 | 2.34 |
| Cs a | 0.2665 | 0.1206 | 0.4664 | 0.0292 | 0.0443 | 0.0557 | 0.0430 | 3.40 |
| Cs a | 0.5949 | 0.4653 | 0.4001 | 0.0219 | 0.0319 | 0.0478 | 0.0338 | 2.67 |

| T (K) | Mean U of Li | Mean U of Na | Mean U of Cl | Mean U of Cu | Mean U of Ga | Mean U of Ag | Mean U of Cs |
| --- | --- | --- | --- | --- | --- | --- | --- |
| 0 | 0.0094 | 0.0060 | 0.0048 | 0.0042 | 0.0029 | 0.0034 | 0.0029 |
| 100 | 0.0150 | 0.0130 | 0.0125 | 0.0160 | 0.0102 | 0.0142 | 0.0119 |
| 200 | 0.0236 | 0.0237 | 0.0234 | 0.0310 | 0.0196 | 0.0279 | 0.0234 |
| 300 | 0.0333 | 0.0348 | 0.0347 | 0.0463 | 0.0291 | 0.0416 | 0.0350 |
| 400 | 0.0433 | 0.0461 | 0.0460 | 0.0616 | 0.0387 | 0.0554 | 0.0465 |
| 600 | 0.0638 | 0.0688 | 0.0687 | 0.0923 | 0.0580 | 0.0831 | 0.0698 |
| 900 | 0.0949 | 0.1029 | 0.1029 | 0.1383 | 0.0869 | 0.1245 | 0.1046 |

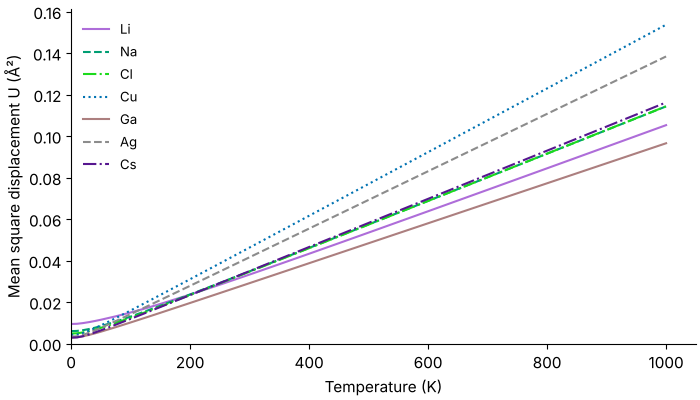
The harmonic mean square displacement along one direction in S353, averaged over directions and over each element's atoms. What remains at 0 K is zero-point motion.

#### The strongest X-ray line, worked through

For 2 −1 1, d = 4.1770 Å, so 2θ = 21.25° and sin θ/λ = 0.1197 per Å. Each element's sum is over its atoms in the calculated cell of 40, and holds their phases and thermal factors.

| Element | f (electrons) | Sum, real part | Imaginary part |
| --- | --- | --- | --- |
| Li | 2.07 | −0.937 | 0.207 |
| Na | 9.45 | −0.808 | −0.602 |
| Cl | 14.61 | −2.238 | −0.839 |
| Cu | 26.43 | −0.118 | 0.959 |
| Ga | 27.94 | 0.924 | −0.309 |
| Ag | 42.90 | 0.928 | 0.204 |
| Cs | 49.32 | 5.973 | 1.004 |

Adding f times each sum gives |F| = 320.0 electrons. The line's strength is |F|² times the number of equivalent reflections, 2, times the Lorentz and polarisation factor (1 + cos²2θ)/(sin²θ·cos θ) = 55.9. Neutrons have the same form without the factor 1 + cos²2θ.

#### Lines

From 2θ = 3.1° to 70°, 670 distinct reflections reach 1% of the strongest for X-rays or for neutrons. These are the 150 strongest. Reflections that overlap are listed apart.

| h k l | d (Å) | 2θ (°) | Equivalents | X-ray F (electrons) | X-ray strength (strongest = 100) | Neutron F (fm) | Neutron strength (strongest = 100) |
| --- | --- | --- | --- | --- | --- | --- | --- |
| 0 0 1 | 13.0081 | 6.79 | 2 | 59.8 | 35.4 | 14.0 | 11.4 |
| 0 1 0 | 9.8303 | 8.99 | 2 | 50.5 | 14.4 | 14.3 | 6.8 |
| 1 0 0 | 9.2104 | 9.59 | 2 | 45.1 | 10.0 | 17.9 | 9.4 |
| 1 0 1 | 8.4730 | 10.43 | 2 | 70.9 | 21.0 | 13.3 | 4.4 |
| 0 1 −1 | 7.1440 | 12.38 | 2 | 133.7 | 52.8 | 33.6 | 20.0 |
| 1 1 1 | 6.7593 | 13.09 | 2 | 91.2 | 21.9 | 24.0 | 9.1 |
| 1 −1 1 | 6.1237 | 14.45 | 2 | 80.6 | 14.0 | 30.8 | 12.4 |
| 1 1 2 | 5.5460 | 15.97 | 2 | 107.1 | 20.2 | 33.3 | 11.8 |
| 1 1 −1 | 5.2634 | 16.83 | 2 | 94.8 | 14.2 | 7.3 | 0.5 |
| 0 2 1 | 4.9610 | 17.87 | 2 | 77.1 | 8.3 | 14.8 | 1.9 |
| 1 0 −2 | 4.8244 | 18.38 | 2 | 112.4 | 16.7 | 8.5 | 0.6 |
| 2 0 0 | 4.6052 | 19.26 | 2 | 257.3 | 79.3 | 3.8 | 0.1 |
| 1 2 1 | 4.4481 | 19.94 | 2 | 117.8 | 15.5 | 12.6 | 1.1 |
| 0 2 2 | 4.3984 | 20.17 | 2 | 121.9 | 16.2 | 43.2 | 12.6 |
| 0 0 3 | 4.3360 | 20.47 | 2 | 123.0 | 16.0 | 1.4 | 0.0 |
| 0 1 3 | 4.3222 | 20.53 | 2 | 217.1 | 49.4 | 24.1 | 3.8 |
| 1 1 3 | 4.2657 | 20.81 | 2 | 99.3 | 10.1 | 17.5 | 1.9 |
| 1 2 0 | 4.2612 | 20.83 | 2 | 179.4 | 32.8 | 18.5 | 2.2 |
| 2 −1 1 | 4.1770 | 21.25 | 2 | 320.0 | 100.0 | 21.1 | 2.7 |
| 1 2 2 | 4.1583 | 21.35 | 2 | 162.7 | 25.6 | 30.4 | 5.6 |
| 1 −2 1 | 4.0790 | 21.77 | 2 | 118.5 | 13.1 | 25.1 | 3.7 |
| 1 1 −2 | 4.0512 | 21.92 | 2 | 84.7 | 6.6 | 3.5 | 0.1 |
| −1 2 2 | 3.8035 | 23.37 | 2 | 260.2 | 54.2 | 15.7 | 1.3 |
| 1 2 −1 | 3.7418 | 23.76 | 2 | 256.9 | 51.1 | 40.8 | 8.2 |
| 1 −1 3 | 3.6992 | 24.04 | 2 | 158.7 | 19.0 | 4.9 | 0.1 |
| 0 1 −3 | 3.6875 | 24.12 | 2 | 117.6 | 10.4 | 15.9 | 1.2 |
| −1 1 3 | 3.6351 | 24.47 | 2 | 237.9 | 41.2 | 94.1 | 41.1 |
| 2 1 −1 | 3.6232 | 24.55 | 2 | 179.2 | 23.2 | 81.9 | 30.9 |
| 1 0 −3 | 3.6206 | 24.57 | 2 | 113.1 | 9.2 | 13.0 | 0.8 |
| 2 0 3 | 3.5868 | 24.80 | 2 | 121.7 | 10.5 | 26.1 | 3.1 |
| 0 2 −2 | 3.5720 | 24.91 | 2 | 246.0 | 42.4 | 54.8 | 13.5 |
| 2 1 3 | 3.5364 | 25.16 | 2 | 309.3 | 65.7 | 14.2 | 0.9 |
| 1 −2 2 | 3.5194 | 25.29 | 2 | 68.9 | 3.2 | 72.8 | 23.1 |
| 2 2 1 | 3.4497 | 25.80 | 2 | 28.5 | 0.5 | 39.2 | 6.4 |
| 2 0 −2 | 3.4126 | 26.09 | 2 | 115.2 | 8.4 | 24.6 | 2.5 |
| 2 2 2 | 3.3797 | 26.35 | 2 | 214.9 | 28.8 | 78.0 | 24.5 |
| −2 1 2 | 3.3777 | 26.37 | 2 | 121.4 | 9.2 | 23.1 | 2.1 |
| 0 3 1 | 3.3513 | 26.58 | 2 | 26.1 | 0.4 | 48.7 | 9.4 |
| 1 0 4 | 3.3101 | 26.91 | 2 | 202.1 | 24.3 | 94.3 | 34.4 |
| −2 2 1 | 3.3052 | 26.95 | 2 | 136.5 | 11.1 | 44.2 | 7.5 |
| 0 3 0 | 3.2768 | 27.19 | 2 | 107.7 | 6.8 | 56.4 | 12.1 |
| 0 0 4 | 3.2520 | 27.40 | 2 | 353.2 | 71.5 | 112.9 | 47.7 |
| −1 2 3 | 3.2314 | 27.58 | 2 | 14.2 | 0.1 | 52.6 | 10.2 |
| 1 1 −3 | 3.2012 | 27.85 | 2 | 221.8 | 27.2 | 57.5 | 12.0 |
| 1 2 −2 | 3.1688 | 28.14 | 2 | 196.9 | 21.0 | 75.1 | 20.0 |
| 1 3 1 | 3.1640 | 28.18 | 2 | 345.3 | 64.4 | 91.2 | 29.5 |
| −1 3 1 | 3.1349 | 28.45 | 2 | 343.7 | 62.5 | 81.4 | 23.1 |
| 2 2 3 | 3.1176 | 28.61 | 2 | 132.8 | 9.2 | 40.0 | 5.5 |
| 1 3 2 | 3.1032 | 28.75 | 2 | 313.5 | 50.9 | 121.1 | 50.1 |
| 2 1 −2 | 3.0893 | 28.88 | 2 | 94.9 | 4.6 | 43.9 | 6.5 |
| 2 −2 2 | 3.0618 | 29.14 | 2 | 149.8 | 11.3 | 40.2 | 5.4 |
| 3 0 2 | 3.0554 | 29.20 | 2 | 146.3 | 10.7 | 47.4 | 7.5 |
| 0 3 −1 | 3.0282 | 29.47 | 2 | 187.5 | 17.3 | 45.7 | 6.8 |
| −2 2 2 | 3.0133 | 29.62 | 2 | 310.4 | 46.8 | 97.7 | 30.8 |
| 2 1 4 | 3.0089 | 29.67 | 2 | 134.6 | 8.8 | 54.3 | 9.5 |
| 3 1 1 | 3.0077 | 29.68 | 2 | 150.0 | 10.9 | 55.5 | 9.9 |
| 3 −1 1 | 2.9942 | 29.82 | 2 | 401.3 | 77.1 | 177.1 | 100.0 |
| 2 0 4 | 2.9940 | 29.82 | 2 | 292.3 | 40.9 | 97.8 | 30.5 |
| −1 3 2 | 2.9716 | 30.05 | 2 | 172.0 | 13.9 | 65.7 | 13.5 |
| 3 −1 0 | 2.9669 | 30.10 | 2 | 202.7 | 19.3 | 94.8 | 28.2 |
| 3 1 2 | 2.9665 | 30.10 | 2 | 193.4 | 17.5 | 61.4 | 11.8 |
| 1 −1 4 | 2.9616 | 30.15 | 2 | 291.3 | 39.6 | 61.1 | 11.6 |
| 1 −3 1 | 2.9587 | 30.18 | 2 | 169.2 | 13.4 | 59.1 | 10.9 |
| −1 1 4 | 2.9175 | 30.62 | 2 | 129.2 | 7.5 | 19.8 | 1.2 |
| 0 1 −4 | 2.9081 | 30.72 | 2 | 134.3 | 8.1 | 50.1 | 7.6 |
| 3 1 0 | 2.8955 | 30.86 | 2 | 176.1 | 13.8 | 47.4 | 6.7 |
| 1 3 3 | 2.8913 | 30.90 | 2 | 140.8 | 8.8 | 51.6 | 7.9 |
| −2 1 3 | 2.8700 | 31.14 | 2 | 229.9 | 23.0 | 75.2 | 16.6 |
| 2 0 −3 | 2.8519 | 31.34 | 2 | 124.4 | 6.7 | 27.8 | 2.2 |
| 3 0 −1 | 2.8478 | 31.39 | 2 | 178.0 | 13.6 | 33.1 | 3.2 |
| 3 1 3 | 2.7892 | 32.06 | 2 | 156.7 | 10.1 | 57.7 | 9.3 |
| 2 −1 4 | 2.7384 | 32.68 | 2 | 131.2 | 6.8 | 35.4 | 3.4 |
| 2 3 1 | 2.7285 | 32.80 | 2 | 211.4 | 17.4 | 62.4 | 10.4 |
| 2 3 2 | 2.7266 | 32.82 | 2 | 140.4 | 7.7 | 39.0 | 4.1 |
| 1 1 5 | 2.7186 | 32.92 | 2 | 144.6 | 8.1 | 59.7 | 9.4 |
| 1 −3 2 | 2.6900 | 33.28 | 2 | 260.1 | 25.6 | 71.8 | 13.4 |
| 3 2 2 | 2.6646 | 33.61 | 2 | 224.0 | 18.6 | 74.4 | 14.1 |
| 0 1 5 | 2.6592 | 33.68 | 2 | 130.8 | 6.3 | 30.9 | 2.4 |
| 2 −3 1 | 2.6445 | 33.87 | 2 | 145.3 | 7.7 | 40.3 | 4.1 |
| 3 −2 1 | 2.6436 | 33.88 | 2 | 68.2 | 1.7 | 64.7 | 10.5 |
| 2 2 −2 | 2.6317 | 34.04 | 2 | 133.4 | 6.4 | 44.3 | 4.9 |
| 1 1 −4 | 2.6166 | 34.24 | 2 | 160.3 | 9.1 | 35.3 | 3.1 |
| 1 3 4 | 2.6063 | 34.38 | 2 | 194.9 | 13.4 | 58.8 | 8.5 |
| 0 0 5 | 2.6016 | 34.45 | 2 | 117.3 | 4.8 | 75.7 | 13.9 |
| 1 2 5 | 2.5767 | 34.79 | 2 | 160.4 | 8.8 | 57.7 | 8.0 |
| 0 2 5 | 2.5336 | 35.40 | 2 | 160.0 | 8.5 | 46.7 | 5.0 |
| 3 −2 2 | 2.5304 | 35.45 | 2 | 173.9 | 10.0 | 25.8 | 1.5 |
| 1 3 −2 | 2.5082 | 35.77 | 2 | 248.8 | 20.0 | 87.3 | 17.3 |
| 2 −3 2 | 2.4755 | 36.26 | 2 | 183.3 | 10.5 | 61.3 | 8.3 |
| −1 4 1 | 2.4260 | 37.03 | 2 | 160.6 | 7.7 | 28.8 | 1.8 |
| 1 4 1 | 2.4258 | 37.03 | 2 | 61.6 | 1.1 | 99.7 | 21.2 |
| −1 1 5 | 2.4175 | 37.16 | 2 | 208.4 | 12.9 | 62.2 | 8.2 |
| 2 0 −4 | 2.4122 | 37.25 | 2 | 212.6 | 13.3 | 13.6 | 0.4 |
| 1 −4 0 | 2.4002 | 37.44 | 2 | 243.2 | 17.3 | 77.9 | 12.7 |
| −3 2 2 | 2.3924 | 37.57 | 2 | 191.0 | 10.6 | 4.6 | 0.0 |
| 0 1 −5 | 2.3920 | 37.57 | 2 | 24.6 | 0.2 | 87.0 | 15.7 |
| 2 −2 4 | 2.3847 | 37.69 | 2 | 149.0 | 6.4 | 36.1 | 2.7 |
| 3 −1 4 | 2.3818 | 37.74 | 2 | 169.1 | 8.2 | 49.1 | 5.0 |
| 1 4 0 | 2.3496 | 38.28 | 2 | 47.3 | 0.6 | 71.3 | 10.2 |
| 2 −1 5 | 2.3418 | 38.41 | 2 | 175.9 | 8.5 | 42.0 | 3.5 |
| 1 3 5 | 2.3148 | 38.87 | 2 | 355.7 | 34.0 | 106.5 | 22.2 |
| 4 0 0 | 2.3026 | 39.09 | 2 | 176.3 | 8.3 | 32.1 | 2.0 |
| 4 −1 1 | 2.2981 | 39.17 | 2 | 236.4 | 14.8 | 56.8 | 6.2 |
| −3 1 3 | 2.2899 | 39.31 | 2 | 218.8 | 12.5 | 62.2 | 7.4 |
| 3 3 1 | 2.2802 | 39.49 | 2 | 196.7 | 10.0 | 29.9 | 1.7 |
| 2 1 −4 | 2.2505 | 40.03 | 2 | 174.0 | 7.6 | 19.4 | 0.7 |
| −3 3 1 | 2.2478 | 40.08 | 2 | 228.5 | 13.1 | 36.4 | 2.5 |
| 4 1 3 | 2.2322 | 40.37 | 2 | 67.6 | 1.1 | 64.3 | 7.5 |
| 1 3 −3 | 2.2235 | 40.54 | 2 | 230.0 | 13.0 | 105.2 | 20.0 |
| −2 4 1 | 2.2072 | 40.85 | 2 | 187.9 | 8.5 | 86.0 | 13.2 |
| 1 1 −5 | 2.2014 | 40.96 | 2 | 29.6 | 0.2 | 70.1 | 8.7 |
| 1 4 4 | 2.1966 | 41.06 | 2 | 181.4 | 7.8 | 22.7 | 0.9 |
| 3 −3 2 | 2.1731 | 41.52 | 2 | 196.6 | 9.0 | 39.1 | 2.6 |
| 0 2 6 | 2.1611 | 41.76 | 2 | 178.3 | 7.3 | 48.4 | 4.0 |
| 4 2 2 | 2.1432 | 42.13 | 2 | 349.3 | 27.4 | 127.7 | 27.6 |
| −1 3 5 | 2.1386 | 42.22 | 2 | 176.2 | 6.9 | 10.5 | 0.2 |
| 3 −1 5 | 2.1248 | 42.51 | 2 | 206.3 | 9.4 | 71.0 | 8.4 |
| 4 0 4 | 2.1183 | 42.65 | 2 | 227.7 | 11.3 | 22.4 | 0.8 |
| 4 1 −1 | 2.0986 | 43.07 | 2 | 273.8 | 16.0 | 78.7 | 10.1 |
| 4 −2 2 | 2.0885 | 43.29 | 2 | 191.0 | 7.7 | 63.3 | 6.5 |
| −1 4 4 | 2.0859 | 43.34 | 2 | 236.9 | 11.8 | 26.8 | 1.2 |
| 1 3 6 | 2.0504 | 44.13 | 2 | 154.3 | 4.8 | 104.0 | 16.9 |
| −3 1 4 | 2.0411 | 44.35 | 2 | 120.5 | 2.9 | 90.6 | 12.7 |
| 1 4 5 | 2.0272 | 44.66 | 2 | 95.2 | 1.8 | 64.7 | 6.4 |
| 3 0 −4 | 2.0167 | 44.91 | 2 | 99.5 | 1.9 | 89.9 | 12.2 |
| 3 −2 5 | 1.9375 | 46.85 | 2 | 222.9 | 8.8 | 85.1 | 10.2 |
| 4 3 1 | 1.9107 | 47.55 | 2 | 107.4 | 2.0 | 83.1 | 9.5 |
| 2 −4 3 | 1.9043 | 47.72 | 2 | 227.0 | 8.7 | 79.0 | 8.5 |
| 0 1 7 | 1.9015 | 47.80 | 2 | 215.4 | 7.8 | 72.1 | 7.1 |
| 0 2 7 | 1.8756 | 48.50 | 2 | 172.9 | 4.9 | 89.1 | 10.5 |
| −2 5 1 | 1.8469 | 49.30 | 2 | 133.7 | 2.8 | 76.2 | 7.5 |
| 5 0 0 | 1.8421 | 49.44 | 2 | 44.7 | 0.3 | 87.9 | 9.9 |
| 2 −3 5 | 1.8421 | 49.44 | 2 | 162.4 | 4.1 | 76.8 | 7.6 |
| 2 −5 0 | 1.8368 | 49.59 | 2 | 92.6 | 1.3 | 85.1 | 9.2 |
| 4 2 −2 | 1.8116 | 50.33 | 2 | 119.2 | 2.1 | 89.2 | 9.9 |
| 4 1 6 | 1.8106 | 50.36 | 2 | 205.9 | 6.4 | 84.8 | 9.0 |
| 2 5 0 | 1.7809 | 51.26 | 2 | 206.7 | 6.2 | 74.3 | 6.7 |
| 4 2 6 | 1.7682 | 51.65 | 2 | 249.8 | 8.8 | 122.4 | 17.9 |
| −2 4 5 | 1.7572 | 52.00 | 2 | 172.3 | 4.1 | 98.6 | 11.5 |
| 3 −2 6 | 1.7494 | 52.25 | 2 | 95.2 | 1.2 | 85.8 | 8.6 |
| 1 4 −4 | 1.7046 | 53.73 | 2 | 130.1 | 2.2 | 74.1 | 6.2 |
| −4 4 1 | 1.6984 | 53.94 | 2 | 118.0 | 1.8 | 75.9 | 6.4 |
| 1 −3 6 | 1.6849 | 54.41 | 2 | 248.9 | 7.8 | 91.0 | 9.1 |
| −5 2 2 | 1.6338 | 56.26 | 2 | 242.8 | 6.9 | 89.3 | 8.3 |
| 3 5 0 | 1.6244 | 56.62 | 2 | 149.0 | 2.6 | 78.5 | 6.3 |
| −2 5 5 | 1.5842 | 58.19 | 2 | 120.8 | 1.6 | 86.3 | 7.4 |
| 0 6 −1 | 1.5842 | 58.19 | 2 | 211.4 | 4.8 | 85.7 | 7.2 |
| 6 −2 1 | 1.5001 | 61.79 | 2 | 127.3 | 1.5 | 82.9 | 6.2 |
| 6 −2 2 | 1.4971 | 61.93 | 2 | 83.2 | 0.7 | 91.5 | 7.5 |
| 2 6 7 | 1.3765 | 68.06 | 2 | 161.9 | 2.0 | 91.6 | 6.6 |

### Limits

As a test, six supercells were drawn from the harmonic phonons' own distribution of displacements, with zero-point motion. This is the rms force that the harmonic constants miss in them, as a share of the whole, at the first of 100, 300 and 600 K where it passes 40%. The test's supercell is smaller than the phonons', and has harmonic constants of its own. A large share need not shift an element's mean frequency much.

| T (K) | All atoms of S353 | Li | Na | Cl | Cu | Ga | Ag | Cs |
| --- | --- | --- | --- | --- | --- | --- | --- | --- |
| 100 | 37% | 33% | 46% | 36% | 29% | 22% | 38% | 28% |
| 300 | 45% | 36% | 48% | 45% | 34% | 33% | 57% | 46% |

Texture, absorption, anomalous scattering and diffuse scattering are left out. In S353 45% of the rms force at 300 K isn't harmonic, so its values at that temperature and above are rough. For Na in S353 46% of the rms force isn't harmonic at 100 K, so that element's motion is rough from there. No separate long-range electric term is added to the phonons, so the splitting of longitudinal from transverse optical modes is missing at Γ and rough near it.

## Local structure and the atoms' vibrations of polymorph S353

The phonons here are calculated in the learned interatomic potential that was used for the structure search.

Total scattering and X-ray absorption fine structure see distances between atoms, blurred by vibration. Neighbours tend to move together, so the blur is less than their separate motions would give. For two atoms joined by the unit vector d, the mean square relative displacement is σ² = d·U₁·d + d·U₂·d − 2⟨(d·u₁)(d·u₂)⟩, where U is an atom's own mean square displacement and the last term is summed over all the phonons with their phases.

### Polymorph S353

The phonons are the learned potential's, from a supercell of 1320 atoms and a mesh of 8×8×6 wave vectors. Distances are those of its static structure, with no thermal expansion.

#### Near contacts

Each row is a set of contacts that symmetry makes equal, in the first shell of its two elements. Two elements are listed if their shortest distance is within 1.25 times the larger of their nearest-neighbour distances. A shell ends at the widest gap in their distances that begins within 1.35 times the shortest. σ² is in Å². The last column is the share of the two atoms' separate motion at 300 K that their moving together removes.

| Pair | Length (Å) | In the primitive cell | σ² at 20 K | σ² at 100 K | σ² at 200 K | σ² at 300 K | σ² at 450 K | σ² at 600 K | Correlation |
| --- | --- | --- | --- | --- | --- | --- | --- | --- | --- |
| Li–Cl | 2.340 | 1 | 0.0085 | 0.0090 | 0.0110 | 0.0140 | 0.0192 | 0.0248 | 74% |
| Li–Cl | 2.397 | 1 | 0.0100 | 0.0108 | 0.0138 | 0.0182 | 0.0254 | 0.0330 | 71% |
| Li–Cl | 2.422 | 1 | 0.0101 | 0.0113 | 0.0152 | 0.0202 | 0.0285 | 0.0371 | 70% |
| Li–Cl | 2.460 | 1 | 0.0113 | 0.0129 | 0.0179 | 0.0243 | 0.0346 | 0.0452 | 64% |
| Cs–Li | 3.876 | 1 | 0.0107 | 0.0154 | 0.0241 | 0.0339 | 0.0493 | 0.0649 | 50% |
| Cs–Li | 3.938 | 1 | 0.0104 | 0.0144 | 0.0221 | 0.0309 | 0.0448 | 0.0590 | 45% |
| Cs–Li | 4.027 | 1 | 0.0108 | 0.0150 | 0.0232 | 0.0325 | 0.0471 | 0.0620 | 41% |
| Cs–Li | 4.161 | 1 | 0.0121 | 0.0199 | 0.0329 | 0.0470 | 0.0689 | 0.0910 | 39% |
| Cs–Li | 4.450 | 1 | 0.0118 | 0.0201 | 0.0335 | 0.0479 | 0.0703 | 0.0930 | 32% |
| Na–Cl | 2.545 | 1 | 0.0047 | 0.0050 | 0.0067 | 0.0090 | 0.0127 | 0.0165 | 86% |
| Na–Cl | 2.557 | 1 | 0.0048 | 0.0054 | 0.0074 | 0.0100 | 0.0142 | 0.0186 | 86% |
| Na–Cl | 2.595 | 1 | 0.0049 | 0.0056 | 0.0079 | 0.0107 | 0.0153 | 0.0200 | 80% |
| Na–Cl | 2.624 | 1 | 0.0053 | 0.0061 | 0.0087 | 0.0119 | 0.0170 | 0.0224 | 72% |
| Na–Cl | 2.632 | 1 | 0.0055 | 0.0062 | 0.0089 | 0.0123 | 0.0176 | 0.0231 | 73% |
| Na–Cl | 2.637 | 1 | 0.0057 | 0.0064 | 0.0092 | 0.0127 | 0.0182 | 0.0239 | 78% |
| Na–Cl | 2.644 | 1 | 0.0057 | 0.0065 | 0.0094 | 0.0130 | 0.0187 | 0.0245 | 76% |
| Na–Cl | 2.652 | 1 | 0.0056 | 0.0066 | 0.0096 | 0.0132 | 0.0190 | 0.0250 | 69% |
| Na–Cl | 2.662 | 1 | 0.0060 | 0.0068 | 0.0100 | 0.0138 | 0.0200 | 0.0263 | 73% |
| Na–Cl | 2.670 | 1 | 0.0064 | 0.0079 | 0.0121 | 0.0169 | 0.0246 | 0.0324 | 77% |
| Na–Cl | 2.673 | 1 | 0.0060 | 0.0070 | 0.0104 | 0.0144 | 0.0209 | 0.0274 | 72% |
| Na–Cl | 2.677 | 1 | 0.0062 | 0.0074 | 0.0111 | 0.0155 | 0.0225 | 0.0296 | 74% |
| Na–Cl | 2.686 | 1 | 0.0061 | 0.0072 | 0.0107 | 0.0149 | 0.0216 | 0.0284 | 69% |
| Na–Cl | 2.691 | 1 | 0.0067 | 0.0084 | 0.0130 | 0.0184 | 0.0268 | 0.0354 | 79% |
| Na–Cl | 2.721 | 1 | 0.0067 | 0.0084 | 0.0129 | 0.0182 | 0.0266 | 0.0350 | 69% |
| Na–Cl | 2.722 | 1 | 0.0066 | 0.0083 | 0.0129 | 0.0182 | 0.0265 | 0.0349 | 68% |
| Na–Cl | 2.726 | 1 | 0.0067 | 0.0084 | 0.0130 | 0.0184 | 0.0268 | 0.0354 | 64% |
| Na–Cl | 2.727 | 1 | 0.0067 | 0.0087 | 0.0135 | 0.0192 | 0.0279 | 0.0369 | 65% |
| Na–Cl | 2.749 | 1 | 0.0073 | 0.0095 | 0.0151 | 0.0215 | 0.0315 | 0.0417 | 72% |
| Na–Cl | 2.753 | 1 | 0.0069 | 0.0088 | 0.0139 | 0.0196 | 0.0287 | 0.0379 | 62% |
| Na–Cl | 2.759 | 1 | 0.0070 | 0.0089 | 0.0139 | 0.0197 | 0.0288 | 0.0380 | 62% |
| Na–Cl | 2.764 | 1 | 0.0067 | 0.0092 | 0.0146 | 0.0208 | 0.0304 | 0.0402 | 61% |
| Na–Cl | 2.764 | 1 | 0.0072 | 0.0092 | 0.0145 | 0.0206 | 0.0300 | 0.0397 | 61% |
| Na–Cl | 2.765 | 1 | 0.0073 | 0.0092 | 0.0146 | 0.0208 | 0.0304 | 0.0401 | 61% |
| Na–Cl | 2.784 | 1 | 0.0076 | 0.0098 | 0.0157 | 0.0224 | 0.0329 | 0.0434 | 57% |
| Na–Cl | 2.785 | 1 | 0.0072 | 0.0094 | 0.0150 | 0.0214 | 0.0313 | 0.0414 | 62% |
| Na–Cl | 2.790 | 1 | 0.0081 | 0.0107 | 0.0174 | 0.0249 | 0.0366 | 0.0484 | 58% |
| Na–Cl | 2.816 | 1 | 0.0080 | 0.0107 | 0.0175 | 0.0251 | 0.0369 | 0.0488 | 55% |
| Na–Cl | 2.820 | 1 | 0.0080 | 0.0106 | 0.0173 | 0.0248 | 0.0364 | 0.0482 | 53% |
| Na–Cl | 2.826 | 1 | 0.0094 | 0.0134 | 0.0228 | 0.0330 | 0.0486 | 0.0645 | 63% |
| Na–Cl | 2.828 | 1 | 0.0086 | 0.0120 | 0.0200 | 0.0288 | 0.0423 | 0.0561 | 52% |
| Na–Cl | 2.830 | 1 | 0.0084 | 0.0118 | 0.0196 | 0.0283 | 0.0416 | 0.0551 | 58% |
| Na–Cl | 2.859 | 1 | 0.0090 | 0.0133 | 0.0227 | 0.0328 | 0.0485 | 0.0643 | 49% |
| Na–Cl | 2.905 | 1 | 0.0135 | 0.0267 | 0.0492 | 0.0726 | 0.1081 | 0.1437 | 37% |
| Na–Cl | 2.932 | 1 | 0.0103 | 0.0159 | 0.0277 | 0.0403 | 0.0597 | 0.0792 | 35% |
| Na–Cl | 2.955 | 1 | 0.0109 | 0.0181 | 0.0320 | 0.0469 | 0.0695 | 0.0923 | 27% |
| Na–Cl | 2.976 | 1 | 0.0113 | 0.0187 | 0.0333 | 0.0487 | 0.0723 | 0.0960 | 25% |
| Na–Cl | 2.984 | 1 | 0.0123 | 0.0211 | 0.0381 | 0.0560 | 0.0832 | 0.1106 | 24% |
| Na–Cl | 2.985 | 1 | 0.0127 | 0.0229 | 0.0417 | 0.0613 | 0.0912 | 0.1212 | 21% |
| Na–Cl | 3.063 | 1 | 0.0152 | 0.0329 | 0.0617 | 0.0913 | 0.1362 | 0.1813 | 16% |
| Na–Cl | 3.103 | 1 | 0.0195 | 0.0492 | 0.0941 | 0.1399 | 0.2091 | 0.2785 | −13% |
| Cu–Cl | 2.278 | 1 | 0.0032 | 0.0038 | 0.0054 | 0.0074 | 0.0107 | 0.0140 | 87% |
| Cu–Cl | 2.318 | 1 | 0.0036 | 0.0043 | 0.0064 | 0.0089 | 0.0129 | 0.0169 | 86% |
| Ga–Cl | 2.329 | 1 | 0.0028 | 0.0030 | 0.0041 | 0.0055 | 0.0078 | 0.0101 | 89% |
| Ga–Cl | 2.430 | 1 | 0.0035 | 0.0042 | 0.0062 | 0.0087 | 0.0126 | 0.0165 | 88% |
| Ga–Cl | 2.449 | 1 | 0.0036 | 0.0045 | 0.0069 | 0.0097 | 0.0140 | 0.0185 | 83% |
| Ag–Cl | 2.490 | 1 | 0.0031 | 0.0037 | 0.0055 | 0.0077 | 0.0111 | 0.0146 | 90% |
| Ag–Cl | 2.539 | 1 | 0.0036 | 0.0046 | 0.0073 | 0.0103 | 0.0150 | 0.0198 | 88% |
| Ag–Cl | 2.648 | 1 | 0.0041 | 0.0062 | 0.0104 | 0.0150 | 0.0221 | 0.0293 | 76% |
| Ag–Cl | 2.676 | 1 | 0.0045 | 0.0072 | 0.0124 | 0.0180 | 0.0265 | 0.0352 | 74% |
| Cs–Cl | 3.153 | 1 | 0.0035 | 0.0047 | 0.0075 | 0.0107 | 0.0157 | 0.0207 | 80% |
| Cs–Cl | 3.281 | 1 | 0.0042 | 0.0062 | 0.0105 | 0.0152 | 0.0225 | 0.0298 | 70% |
| Cs–Cl | 3.295 | 1 | 0.0042 | 0.0061 | 0.0103 | 0.0149 | 0.0220 | 0.0291 | 73% |
| Cs–Cl | 3.327 | 1 | 0.0046 | 0.0070 | 0.0121 | 0.0176 | 0.0259 | 0.0344 | 69% |
| Cs–Cl | 3.355 | 1 | 0.0050 | 0.0078 | 0.0137 | 0.0199 | 0.0295 | 0.0391 | 67% |
| Cs–Cl | 3.374 | 1 | 0.0052 | 0.0082 | 0.0143 | 0.0209 | 0.0309 | 0.0411 | 62% |
| Cs–Cl | 3.384 | 1 | 0.0054 | 0.0085 | 0.0149 | 0.0217 | 0.0322 | 0.0427 | 64% |
| Cs–Cl | 3.386 | 1 | 0.0049 | 0.0079 | 0.0138 | 0.0201 | 0.0298 | 0.0395 | 61% |
| Cs–Cl | 3.394 | 1 | 0.0050 | 0.0081 | 0.0142 | 0.0207 | 0.0307 | 0.0407 | 62% |
| Cs–Cl | 3.397 | 1 | 0.0054 | 0.0088 | 0.0155 | 0.0227 | 0.0337 | 0.0447 | 61% |
| Cs–Cl | 3.401 | 1 | 0.0053 | 0.0089 | 0.0158 | 0.0230 | 0.0342 | 0.0454 | 60% |
| Cs–Cl | 3.403 | 1 | 0.0053 | 0.0094 | 0.0169 | 0.0247 | 0.0367 | 0.0488 | 69% |
| Cs–Cl | 3.404 | 1 | 0.0052 | 0.0086 | 0.0153 | 0.0223 | 0.0331 | 0.0439 | 60% |
| Cs–Cl | 3.407 | 1 | 0.0052 | 0.0089 | 0.0158 | 0.0231 | 0.0343 | 0.0455 | 58% |
| Cs–Cl | 3.423 | 1 | 0.0057 | 0.0102 | 0.0183 | 0.0269 | 0.0400 | 0.0531 | 64% |
| Cs–Cl | 3.436 | 1 | 0.0054 | 0.0094 | 0.0167 | 0.0245 | 0.0364 | 0.0483 | 53% |
| Cs–Cl | 3.441 | 1 | 0.0056 | 0.0101 | 0.0183 | 0.0269 | 0.0399 | 0.0530 | 53% |
| Cs–Cl | 3.442 | 1 | 0.0057 | 0.0099 | 0.0177 | 0.0259 | 0.0385 | 0.0511 | 56% |
| Cs–Cl | 3.453 | 1 | 0.0055 | 0.0100 | 0.0181 | 0.0265 | 0.0394 | 0.0523 | 56% |
| Cs–Cl | 3.457 | 1 | 0.0054 | 0.0093 | 0.0165 | 0.0242 | 0.0359 | 0.0477 | 52% |
| Cs–Cl | 3.457 | 1 | 0.0057 | 0.0096 | 0.0172 | 0.0253 | 0.0375 | 0.0498 | 59% |
| Cs–Cl | 3.464 | 1 | 0.0072 | 0.0141 | 0.0261 | 0.0385 | 0.0574 | 0.0764 | 69% |
| Cs–Cl | 3.476 | 1 | 0.0059 | 0.0107 | 0.0195 | 0.0286 | 0.0425 | 0.0565 | 52% |
| Cs–Cl | 3.479 | 1 | 0.0061 | 0.0116 | 0.0212 | 0.0312 | 0.0463 | 0.0616 | 50% |
| Cs–Cl | 3.491 | 1 | 0.0061 | 0.0111 | 0.0202 | 0.0297 | 0.0441 | 0.0586 | 52% |
| Cs–Cl | 3.496 | 1 | 0.0056 | 0.0102 | 0.0184 | 0.0270 | 0.0402 | 0.0534 | 46% |
| Cs–Cl | 3.503 | 1 | 0.0062 | 0.0124 | 0.0228 | 0.0337 | 0.0501 | 0.0667 | 56% |
| Cs–Cl | 3.505 | 1 | 0.0055 | 0.0110 | 0.0200 | 0.0294 | 0.0437 | 0.0581 | 48% |
| Cs–Cl | 3.507 | 1 | 0.0060 | 0.0108 | 0.0196 | 0.0288 | 0.0428 | 0.0568 | 48% |
| Cs–Cl | 3.510 | 1 | 0.0059 | 0.0108 | 0.0196 | 0.0288 | 0.0428 | 0.0569 | 45% |
| Cs–Cl | 3.513 | 1 | 0.0060 | 0.0113 | 0.0205 | 0.0301 | 0.0448 | 0.0595 | 50% |
| Cs–Cl | 3.514 | 1 | 0.0054 | 0.0112 | 0.0206 | 0.0304 | 0.0451 | 0.0600 | 42% |
| Cs–Cl | 3.515 | 1 | 0.0059 | 0.0112 | 0.0205 | 0.0301 | 0.0447 | 0.0595 | 42% |
| Cs–Cl | 3.520 | 1 | 0.0063 | 0.0120 | 0.0220 | 0.0324 | 0.0482 | 0.0641 | 51% |
| Cs–Cl | 3.523 | 1 | 0.0092 | 0.0216 | 0.0411 | 0.0610 | 0.0911 | 0.1213 | 50% |
| Cs–Cl | 3.525 | 1 | 0.0065 | 0.0128 | 0.0235 | 0.0346 | 0.0515 | 0.0685 | 55% |
| Cs–Cl | 3.525 | 1 | 0.0064 | 0.0118 | 0.0215 | 0.0317 | 0.0471 | 0.0627 | 51% |
| Cs–Cl | 3.529 | 1 | 0.0060 | 0.0114 | 0.0208 | 0.0307 | 0.0456 | 0.0606 | 44% |
| Cs–Cl | 3.529 | 1 | 0.0067 | 0.0128 | 0.0235 | 0.0346 | 0.0516 | 0.0686 | 58% |
| Cs–Cl | 3.534 | 1 | 0.0062 | 0.0117 | 0.0214 | 0.0315 | 0.0469 | 0.0623 | 45% |
| Cs–Cl | 3.554 | 1 | 0.0065 | 0.0135 | 0.0250 | 0.0369 | 0.0549 | 0.0731 | 46% |
| Cs–Cl | 3.565 | 1 | 0.0068 | 0.0140 | 0.0259 | 0.0383 | 0.0571 | 0.0759 | 48% |
| Cs–Cl | 3.579 | 1 | 0.0069 | 0.0138 | 0.0256 | 0.0378 | 0.0562 | 0.0748 | 38% |
| Cs–Cl | 3.583 | 1 | 0.0066 | 0.0130 | 0.0240 | 0.0354 | 0.0526 | 0.0700 | 45% |
| Cs–Cl | 3.590 | 1 | 0.0067 | 0.0138 | 0.0255 | 0.0376 | 0.0560 | 0.0745 | 35% |
| Cs–Cl | 3.593 | 1 | 0.0073 | 0.0149 | 0.0278 | 0.0411 | 0.0612 | 0.0815 | 41% |
| Cs–Cl | 3.596 | 1 | 0.0075 | 0.0158 | 0.0296 | 0.0438 | 0.0653 | 0.0869 | 51% |
| Cs–Cl | 3.639 | 1 | 0.0089 | 0.0212 | 0.0404 | 0.0600 | 0.0896 | 0.1193 | 31% |
| Cs–Cl | 3.682 | 1 | 0.0081 | 0.0192 | 0.0363 | 0.0539 | 0.0805 | 0.1071 | 35% |
| Cs–Cl | 3.697 | 1 | 0.0085 | 0.0203 | 0.0386 | 0.0572 | 0.0855 | 0.1138 | 27% |
| Cs–Cl | 3.741 | 1 | 0.0084 | 0.0199 | 0.0377 | 0.0560 | 0.0836 | 0.1113 | 25% |
| Cs–Cl | 3.754 | 1 | 0.0106 | 0.0304 | 0.0588 | 0.0876 | 0.1310 | 0.1745 | 14% |
| Cs–Cl | 3.780 | 1 | 0.0094 | 0.0257 | 0.0494 | 0.0735 | 0.1099 | 0.1464 | 4% |
| Cs–Cl | 3.792 | 1 | 0.0116 | 0.0327 | 0.0633 | 0.0944 | 0.1412 | 0.1881 | 6% |
| Cs–Cl | 3.815 | 1 | 0.0102 | 0.0270 | 0.0520 | 0.0774 | 0.1157 | 0.1540 | 14% |
| Cs–Cl | 3.829 | 1 | 0.0093 | 0.0252 | 0.0483 | 0.0719 | 0.1075 | 0.1431 | 4% |
| Cs–Cl | 3.867 | 1 | 0.0109 | 0.0345 | 0.0671 | 0.1000 | 0.1496 | 0.1993 | 3% |
| Cs–Cl | 3.916 | 1 | 0.0118 | 0.0355 | 0.0689 | 0.1028 | 0.1538 | 0.2048 | −8% |
| Cs–Cl | 3.952 | 1 | 0.0143 | 0.0453 | 0.0884 | 0.1320 | 0.1977 | 0.2634 | −12% |
| Cs–Cl | 3.971 | 1 | 0.0119 | 0.0347 | 0.0672 | 0.1002 | 0.1500 | 0.1998 | −5% |
| Cs–Cl | 3.993 | 1 | 0.0112 | 0.0332 | 0.0643 | 0.0959 | 0.1435 | 0.1911 | −11% |
| Cs–Cl | 4.049 | 1 | 0.0106 | 0.0331 | 0.0642 | 0.0957 | 0.1432 | 0.1907 | −8% |
| Ga–Cu | 2.282 | 1 | 0.0020 | 0.0022 | 0.0030 | 0.0040 | 0.0057 | 0.0075 | 90% |
| Cs–Ag | 3.660 | 1 | 0.0053 | 0.0144 | 0.0279 | 0.0415 | 0.0621 | 0.0827 | 49% |
| Cs–Ag | 4.035 | 1 | 0.0053 | 0.0143 | 0.0276 | 0.0411 | 0.0615 | 0.0820 | 37% |
| Cs–Ag | 4.537 | 1 | 0.0059 | 0.0178 | 0.0346 | 0.0515 | 0.0771 | 0.1028 | 26% |
| Cs–Ag | 4.592 | 1 | 0.0062 | 0.0183 | 0.0356 | 0.0531 | 0.0794 | 0.1058 | 27% |

Where a shell is narrow, a measurement sees its thermal σ² and the static variance of its lengths added together. By kind, and split at any gap of over 0.2 Å, these are:

| Pair | Contacts in the primitive cell | Mean length (Å) | Static variance (Å²) | Thermal σ² at 20 K (Å²) | At 300 K | Range of lengths (Å) | Range of σ² at 300 K |
| --- | --- | --- | --- | --- | --- | --- | --- |
| Li–Cl | 4 | 2.405 | 0.0019 | 0.0100 | 0.0192 | 2.340 to 2.460 | 0.0140 to 0.0243 |
| Cs–Li from 3.88 Å | 4 | 4.001 | 0.0115 | 0.0110 | 0.0361 | 3.876 to 4.161 | 0.0309 to 0.0470 |
| Cs–Li from 4.45 Å | 1 | 4.450 | 0.0000 | 0.0118 | 0.0479 | 4.450 to 4.450 | 0.0479 to 0.0479 |
| Na–Cl | 41 | 2.772 | 0.0173 | 0.0080 | 0.0288 | 2.545 to 3.103 | 0.0090 to 0.1399 |
| Cu–Cl | 2 | 2.298 | 0.0004 | 0.0034 | 0.0082 | 2.278 to 2.318 | 0.0074 to 0.0089 |
| Ga–Cl | 3 | 2.403 | 0.0028 | 0.0033 | 0.0079 | 2.329 to 2.449 | 0.0055 to 0.0097 |
| Ag–Cl | 4 | 2.588 | 0.0058 | 0.0038 | 0.0127 | 2.490 to 2.676 | 0.0077 to 0.0180 |
| Cs–Cl | 62 | 3.553 | 0.0344 | 0.0069 | 0.0421 | 3.153 to 4.049 | 0.0107 to 0.1320 |
| Ga–Cu | 1 | 2.282 | 0.0000 | 0.0020 | 0.0040 | 2.282 to 2.282 | 0.0040 to 0.0040 |
| Cs–Ag from 3.66 Å | 1 | 3.660 | 0.0000 | 0.0053 | 0.0415 | 3.660 to 3.660 | 0.0415 to 0.0415 |
| Cs–Ag from 4.04 Å | 1 | 4.035 | 0.0000 | 0.0053 | 0.0411 | 4.035 to 4.035 | 0.0411 to 0.0411 |
| Cs–Ag from 4.54 Å | 2 | 4.564 | 0.0008 | 0.0061 | 0.0523 | 4.537 to 4.592 | 0.0515 to 0.0531 |

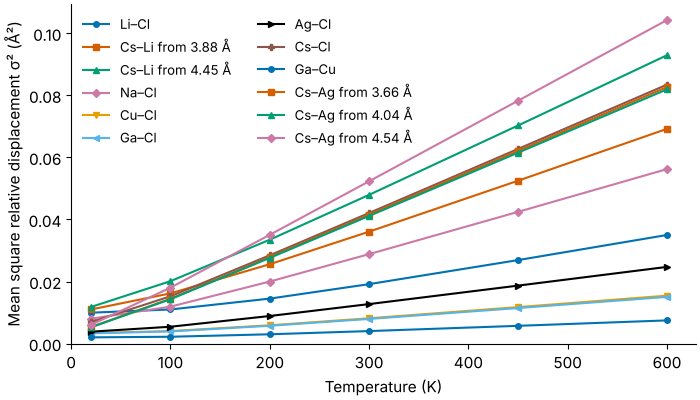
The mean σ² of each kind of near contact in S353. A stiff bond has a small value that rises slowly.

#### Pair distribution

Every pair within 13.5 Å adds a Gaussian of variance σ² at its distance. With ρᵢⱼ(r) the pairs of two elements per Å and per atom, each counted from both of its atoms, ρ the atoms per Å³ and w an element's weight, G(r) = Σ wᵢ·wⱼ·ρᵢⱼ(r)/(⟨w⟩²·r) − 4πr·ρ. Here ρ = 1/29.949. For X-rays w is taken as the atomic number, and for neutrons it is the natural element's scattering length in pymatgen's table. That length is negative for Li, whose pairs with the other elements give negative peaks. At 300 K, in 1/Å²:

| r (Å) | X-rays | neutrons |
| --- | --- | --- |
| 1.20 | −0.50 | −0.50 |
| 1.30 | −0.55 | −0.55 |
| 1.40 | −0.59 | −0.59 |
| 1.50 | −0.63 | −0.63 |
| 1.60 | −0.67 | −0.67 |
| 1.70 | −0.71 | −0.71 |
| 1.80 | −0.76 | −0.76 |
| 1.90 | −0.80 | −0.80 |
| 2.00 | −0.84 | −0.84 |
| 2.10 | −0.86 | −0.85 |
| 2.20 | −0.69 | −0.66 |
| 2.30 | −0.41 | −0.33 |
| 2.40 | −0.46 | −0.34 |
| 2.50 | −0.37 | −0.12 |
| 2.60 | −0.32 | 0.17 |
| 2.70 | −0.42 | 0.18 |
| 2.80 | −0.65 | −0.13 |
| 2.90 | −0.87 | −0.54 |
| 3.00 | −0.94 | −0.79 |
| 3.10 | −0.73 | −0.77 |
| 3.20 | −0.17 | −0.46 |
| 3.30 | 0.60 | 0.04 |
| 3.40 | 1.19 | 0.52 |
| 3.50 | 1.29 | 0.79 |
| 3.60 | 0.97 | 0.92 |
| 3.70 | 0.57 | 1.06 |
| 3.80 | 0.33 | 1.20 |
| 3.90 | 0.28 | 1.23 |
| 4.00 | 0.33 | 1.12 |
| 4.10 | 0.36 | 0.91 |
| 4.20 | 0.32 | 0.63 |
| 4.30 | 0.25 | 0.31 |
| 4.40 | 0.17 | −0.03 |
| 4.50 | 0.12 | −0.30 |
| 4.60 | 0.11 | −0.44 |
| 4.70 | 0.13 | −0.47 |
| 4.80 | 0.15 | −0.44 |
| 4.90 | 0.11 | −0.40 |
| 5.00 | 0.01 | −0.41 |
| 5.10 | −0.09 | −0.47 |
| 5.20 | −0.16 | −0.53 |
| 5.30 | −0.18 | −0.54 |
| 5.40 | −0.21 | −0.49 |
| 5.50 | −0.29 | −0.43 |
| 5.60 | −0.42 | −0.42 |
| 5.70 | −0.57 | −0.46 |
| 5.80 | −0.68 | −0.49 |
| 5.90 | −0.68 | −0.45 |
| 6.00 | −0.56 | −0.32 |
| 6.10 | −0.37 | −0.13 |
| 6.20 | −0.15 | 0.07 |
| 6.30 | 0.01 | 0.21 |
| 6.40 | 0.14 | 0.28 |
| 6.50 | 0.28 | 0.34 |
| 6.60 | 0.47 | 0.40 |
| 6.70 | 0.66 | 0.45 |
| 6.80 | 0.76 | 0.50 |
| 6.90 | 0.73 | 0.54 |
| 7.00 | 0.58 | 0.56 |
| 7.10 | 0.38 | 0.56 |
| 7.20 | 0.18 | 0.50 |
| 7.30 | −0.01 | 0.38 |
| 7.40 | −0.15 | 0.24 |
| 7.50 | −0.26 | 0.11 |
| 7.60 | −0.30 | 0.01 |
| 7.70 | −0.29 | −0.05 |
| 7.80 | −0.22 | −0.08 |
| 7.90 | −0.13 | −0.11 |
| 8.00 | −0.05 | −0.15 |

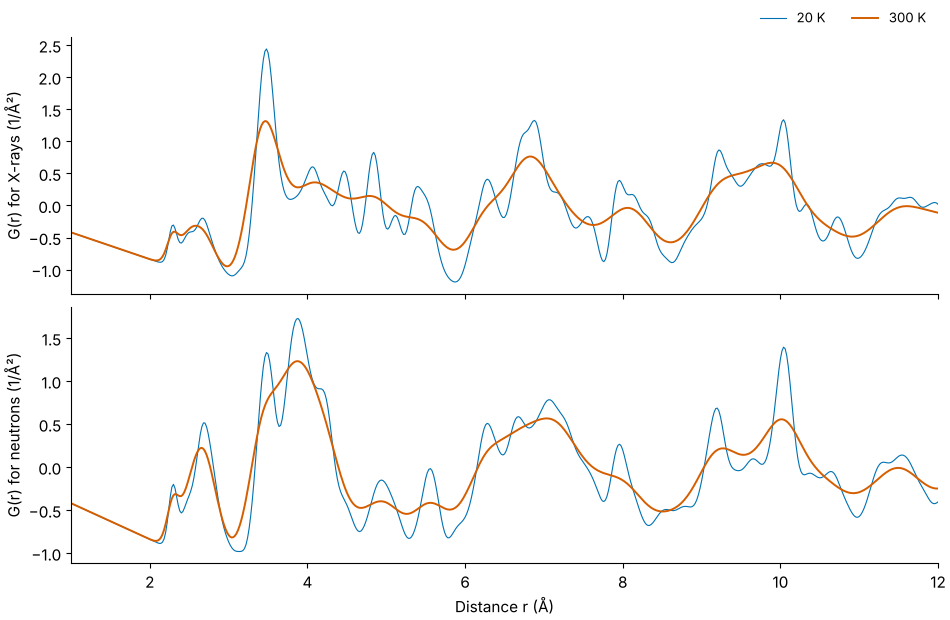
The reduced pair distribution function of S353 at 20 and 300 K, weighted for X-rays and for neutrons. The peaks' widths come from harmonic vibration alone, with no instrument's blur.

#### Kinetic energies and isotopes

An atom's kinetic energy K is half of its share of every mode's energy, and its mean force constant is its mass times its mean square angular frequency. K exceeds the classical 3kT/2 by an amount that, when hot, goes as the force constant over the mass, so among one element's sites the stiffest draws the heavy isotopes most. Modes too soft to count elsewhere are given their classical energy here. For a nominal isotope one unit heavier than the element's mean mass m, whether or not it has one, ln β = (K/kT − 3/2)/(m + 1), to first order in the mass. For the first site below at 300 K that is (45.856/25.852 − 1.5)/(6.94 + 1) = 34.48×10⁻³. Between two phases at equilibrium the difference of their 1000 ln β is the vibrational part of the fractionation, per thousand. In the heaviest elements the nucleus's size matters more.

| Element | Atoms | Nearest neighbour (Å) | K at 20 K (meV) | K at 300 K | K at 600 K | Force constant (N/m) | 1000 ln β at 300 K | At 600 K |
| --- | --- | --- | --- | --- | --- | --- | --- | --- |
| Li | 1 | 2.340 | 28.565 | 45.856 | 81.204 | 41 | 34.48 | 8.89 |
| Na | 1 | 2.545 | 15.290 | 41.289 | 78.833 | 47 | 4.05 | 1.03 |
| Na | 1 | 2.637 | 16.059 | 41.209 | 78.787 | 45 | 3.92 | 0.99 |
| Na | 1 | 2.753 | 12.534 | 40.277 | 78.312 | 28 | 2.42 | 0.61 |
| Na | 1 | 2.644 | 15.420 | 41.041 | 78.701 | 42 | 3.65 | 0.92 |
| Na | 1 | 2.721 | 14.809 | 40.801 | 78.578 | 37 | 3.26 | 0.82 |
| Na | 1 | 2.557 | 16.253 | 41.495 | 78.938 | 51 | 4.38 | 1.11 |
| Na | 1 | 2.677 | 14.705 | 40.830 | 78.593 | 38 | 3.31 | 0.84 |
| Na | 1 | 2.764 | 13.098 | 40.388 | 78.368 | 30 | 2.60 | 0.65 |
| Cl | 1 | 2.670 | 11.727 | 40.088 | 78.216 | 37 | 1.39 | 0.35 |
| Cl | 1 | 2.318 | 13.530 | 40.567 | 78.460 | 51 | 1.90 | 0.48 |
| Cl | 1 | 2.422 | 10.937 | 39.982 | 78.163 | 34 | 1.28 | 0.32 |
| Cl | 1 | 2.624 | 12.441 | 40.306 | 78.328 | 44 | 1.62 | 0.41 |
| Cl | 1 | 2.662 | 12.082 | 40.169 | 78.257 | 40 | 1.48 | 0.37 |
| Cl | 1 | 2.648 | 13.021 | 40.393 | 78.371 | 46 | 1.71 | 0.43 |
| Cl | 1 | 2.449 | 12.518 | 40.402 | 78.377 | 46 | 1.72 | 0.44 |
| Cl | 1 | 2.673 | 11.472 | 40.060 | 78.202 | 36 | 1.36 | 0.34 |
| Cl | 1 | 2.539 | 11.913 | 40.194 | 78.270 | 40 | 1.50 | 0.38 |
| Cl | 1 | 2.430 | 13.521 | 40.585 | 78.469 | 51 | 1.92 | 0.48 |
| Cl | 1 | 2.490 | 12.115 | 40.348 | 78.349 | 45 | 1.67 | 0.42 |
| Cl | 1 | 2.397 | 12.327 | 40.288 | 78.319 | 43 | 1.60 | 0.40 |
| Cl | 1 | 2.278 | 13.559 | 40.781 | 78.572 | 57 | 2.13 | 0.54 |
| Cl | 1 | 2.340 | 11.778 | 40.206 | 78.278 | 41 | 1.51 | 0.38 |
| Cl | 1 | 2.545 | 12.375 | 40.564 | 78.463 | 51 | 1.90 | 0.48 |
| Cl | 1 | 2.329 | 12.736 | 40.578 | 78.470 | 52 | 1.91 | 0.49 |
| Cl | 1 | 2.764 | 11.055 | 39.935 | 78.138 | 33 | 1.23 | 0.31 |
| Cl | 1 | 2.460 | 12.311 | 40.298 | 78.324 | 43 | 1.61 | 0.41 |
| Cl | 1 | 2.677 | 11.465 | 40.005 | 78.174 | 35 | 1.30 | 0.33 |
| Cl | 1 | 2.632 | 12.172 | 40.248 | 78.298 | 42 | 1.56 | 0.39 |
| Cu | 1 | 2.278 | 10.813 | 40.265 | 78.312 | 77 | 0.89 | 0.23 |
| Ga | 1 | 2.282 | 13.913 | 41.042 | 78.710 | 128 | 1.24 | 0.32 |
| Ag | 1 | 2.490 | 7.074 | 39.413 | 77.877 | 55 | 0.23 | 0.06 |
| Cs | 1 | 3.441 | 5.513 | 39.052 | 77.693 | 29 | 0.08 | 0.02 |
| Cs | 1 | 3.384 | 5.922 | 39.110 | 77.723 | 35 | 0.10 | 0.02 |
| Cs | 1 | 3.374 | 5.149 | 39.027 | 77.681 | 26 | 0.07 | 0.02 |
| Cs | 1 | 3.327 | 5.721 | 39.088 | 77.711 | 33 | 0.09 | 0.02 |
| Cs | 1 | 3.386 | 5.294 | 39.035 | 77.685 | 27 | 0.07 | 0.02 |
| Cs | 1 | 3.401 | 5.421 | 39.041 | 77.688 | 28 | 0.08 | 0.02 |
| Cs | 1 | 3.355 | 4.929 | 39.000 | 77.667 | 23 | 0.06 | 0.02 |
| Cs | 1 | 3.153 | 6.116 | 39.167 | 77.751 | 41 | 0.11 | 0.03 |

### Limits

As a test, six supercells were drawn from the harmonic phonons' own distribution of displacements, with zero-point motion. This is the rms force that the harmonic constants miss in them, as a share of the whole, at the first of 100, 300 and 600 K where it passes 40%. The test's supercell is smaller than the phonons', and has harmonic constants of its own. A large share need not shift an element's mean frequency much.

| T (K) | All atoms of S353 | Li | Na | Cl | Cu | Ga | Ag | Cs |
| --- | --- | --- | --- | --- | --- | --- | --- | --- |
| 100 | 37% | 33% | 46% | 36% | 29% | 22% | 38% | 28% |
| 300 | 45% | 36% | 48% | 45% | 34% | 33% | 57% | 46% |

The motion is harmonic, so the peaks are symmetric. These values have no error bar of their own. In S353 45% of the rms force at 300 K isn't harmonic, so its values at that temperature and above are rough. For Na in S353 46% of the rms force isn't harmonic at 100 K, so that element's motion is rough from there. No separate long-range electric term is added to the phonons, so the splitting of longitudinal from transverse optical modes is missing at Γ and rough near it.

## Optical properties of Cs8Na8LiGaCuAgCl20 in polymorph S353

It is one ordered structure, in space group P1.

#### Set-up

The cell has 40 atoms, and these vectors in Å, which fix the axes x, y and z and all fractional coordinates: a₁ = (9.1612, -0.0107, 0.0264); a₂ = (0.0833, 10.0509, 0.0342); a₃ = (3.0171, 3.0809, 12.9741). The ground state is that of r²SCAN+rVV10 in VASP, at 600 eV on a 2×2×2 mesh, with 314 valence electrons.

```
       N       E                     dE             d eps       ncg     rms          rms(c)
DAV:   1    -0.473904241884E+03   -0.47390E+03   -0.87680E+00  3968   0.145E+01    0.563E+00
DAV:   2    -0.473864591161E+03    0.39651E-01   -0.14713E+00  4728   0.871E+00    0.404E+00
DAV:   3    -0.473847140397E+03    0.17451E-01   -0.38993E-01  5464   0.371E+00    0.278E+00
DAV:   4    -0.473841001621E+03    0.61388E-02   -0.11464E-01  5064   0.159E+00    0.176E+00
DAV:   5    -0.473840057783E+03    0.94384E-03   -0.30323E-02  5184   0.111E+00    0.137E+00
DAV:   6    -0.473837991084E+03    0.20667E-02   -0.10885E-02  5000   0.493E-01    0.540E-01
DAV:   7    -0.473837642641E+03    0.34844E-03   -0.36169E-03  5144   0.296E-01    0.224E-01
DAV:   8    -0.473837485091E+03    0.15755E-03   -0.17960E-03  5200   0.170E-01    0.730E-02
DAV:   9    -0.473837554735E+03   -0.69643E-04   -0.37297E-04  4336   0.798E-02    0.669E-02
DAV:  10    -0.473837507709E+03    0.47026E-04   -0.40859E-05  3232   0.380E-02    0.331E-02
DAV:  11    -0.473837500544E+03    0.71644E-05   -0.34407E-05  3264   0.351E-02
   1 F= -.47383750E+03 E0= -.47383750E+03  d E =-.509873E-14
```

Its density was then held while many empty bands were found on other meshes. ε₂ is the sum of the squared dipoles of all the vertical transitions at each energy, integrated by tetrahedra, and ε₁ follows from it by the Kramers–Kronig relation. This treats electrons and holes as independent, so it has no excitons, no local fields and no transitions that need a phonon. These are the optical run's main settings.

```
ENCUT = 600
NBANDS = 487
ISMEAR = -5
SIGMA = 0.03
METAGGA = R2SCAN
LUSE_VDW = True
BPARAM = 11.95
CPARAM = 0.0093
ICHARG = 11
LOPTICS = True
OMEGAMAX = 120
NEDOS = 12001
CSHIFT = 1e-06
```

#### Convergence

On the 2×2×2 mesh VASP's real part begins with the static tensor:

```
  frequency dependent      REAL DIELECTRIC FUNCTION (independent particle, no local field effects) density-density
     E(ev)        X           Y           Z          XY          YZ          ZX
    0.000000    2.811180    2.838765    2.807950   -0.009891    0.026783   -0.003861
```

On the 3×3×2 mesh VASP's real part begins with the static tensor:

```
  frequency dependent      REAL DIELECTRIC FUNCTION (independent particle, no local field effects) density-density
     E(ev)        X           Y           Z          XY          YZ          ZX
    0.000000    2.818243    2.834444    2.816393   -0.011853    0.028651   -0.002997
```

| Mesh | Distinct points | Bands | Complete to (eV) | Least direct gap (eV) | ε₁(0) along x | Along y | Along z | Mean |
| --- | --- | --- | --- | --- | --- | --- | --- | --- |
| 2×2×2 | 8 | 496 | 21.37 | 2.961 | 2.811 | 2.839 | 2.808 | 2.819 |
| 3×3×2 | 10 | 496 | 21.39 | 3.045 | 2.818 | 2.834 | 2.816 | 2.823 |

A run is complete up to its top band's lowest level, measured from the valence top. VASP rounds the number of bands up to suit its processors, so two meshes can have unlike numbers. The finer mesh is the one used from here on. As a check, the static limit was also summed directly from the dipoles at the mesh's points, as ε = 1 + (8π e²/V) Σ w r²/ΔE, where r² is the squared dipole as a mean over x, y and z, with e² = 14.400 eV Å, V = 1192.89 Å³ and w each point's weight with its spins. That gives 2.818, against 2.823 from VASP. Up to 19 eV, where both runs are complete, this sum is 2.748 on the coarser mesh and 2.744 on the finer. The table shows how this sum and the oscillator strengths build up with the transitions' energy.

| Up to (eV) | ε₁(0) so far | Electrons' worth of strength |
| --- | --- | --- |
| 4 | 1.062 | 0.68 |
| 5 | 1.115 | 1.60 |
| 6 | 1.178 | 3.27 |
| 7 | 1.282 | 7.12 |
| 8 | 1.476 | 16.70 |
| 9 | 1.692 | 30.15 |
| 10 | 1.871 | 44.07 |
| 11 | 2.031 | 59.30 |
| 12 | 2.172 | 75.49 |
| 14 | 2.425 | 112.44 |
| 16 | 2.619 | 149.94 |
| 18 | 2.714 | 173.39 |
| 20 | 2.765 | 189.21 |
| 22 | 2.790 | 198.63 |
| 24 | 2.803 | 204.57 |
| 26 | 2.808 | 207.12 |
| 28 | 2.811 | 208.96 |
| 30 | 2.813 | 210.10 |
| all | 2.818 | 216.60 |

A complete set of bands would give about the cell's 314 electrons, so 97 are missing, all in transitions above 21.39 eV. One electron's strength at the energy ΔE adds (4π e² ħ²/mV)/ΔE² = 1.16 eV²/ΔE² to the static permittivity. So the permittivity here is too low, by at most 97 × 1.16/21.39² = 0.25, and by less as far as those transitions lie higher.

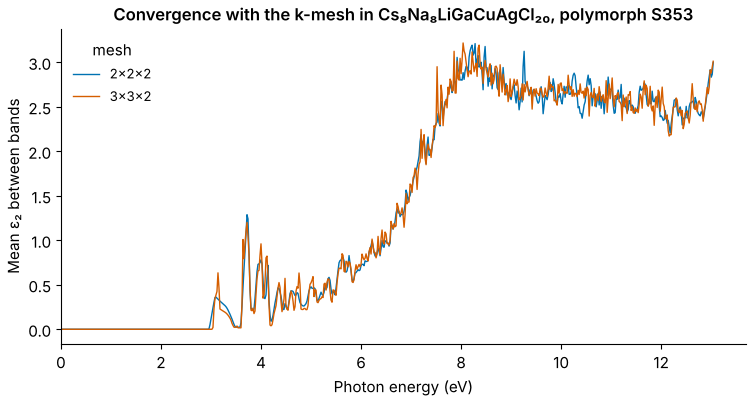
The mean ε₂ of transitions between bands on each k-mesh, as calculated, with no shift and no further smoothing.

#### The gap

The band edges were sought on the finer mesh and in a further run at the held density, at Γ and at the band edges' own points. These are VASP's levels in eV round the gap, where the edges and the least direct gap lie.

```
 k-point     2 :       0.0000    0.3333    0.5000
  band No.  band energies     occupation
    156       1.0151      2.00000
    157       1.3957      2.00000
    158       4.4583      0.00000
    159       5.1218      0.00000
 k-point     1 :       0.0000    0.3333    0.0000
  band No.  band energies     occupation
    156       1.0151      2.00000
    157       1.3910      2.00000
    158       4.4363      0.00000
    159       5.1842      0.00000
```

So r²SCAN+rVV10 has the valence top at (0, 0.333, 0.5) and the conduction bottom at (0, 0.333, 0), and its gap is 4.4363 − 1.3957 = 3.041 eV. The least direct gap is 3.045 eV, at (0, 0.333, 0).

A semilocal functional tends to make gaps too narrow, so the levels were calculated again in the hybrid HSE06. A gap needs fewer k-points than a spectrum does. It was run at 500 eV on a 2×2×1 mesh, with the band edges' own points added at no weight where the mesh lacks them. r²SCAN was run first with the same settings and no rVV10, to give the starting orbitals and a gap to compare with.

```
 k-point     3 :       0.0000    0.5000    0.0000
  band No.  band energies     occupation
    156       1.0469      2.00000
    157       1.4328      2.00000
    158       4.4369      0.00000
    159       5.2613      0.00000
```

Its gap is 4.4369 − 1.4328 = 3.004 eV, and its least direct gap among these few points 3.004 eV. The hybrid then took these settings and cycles.

```
ENCUT = 500
NBANDS = 176
GGA = PE
LHFCALC = True
HFSCREEN = 0.20787
PRECFOCK = Fast
```

```
       N       E                     dE             d eps       ncg     rms          rms(c)
DAV:   1    -0.165859183874E+03   -0.16586E+03   -0.45178E+00  2976   0.116E+01    0.336E+01
DAV:   2    -0.165900330926E+03   -0.41147E-01   -0.47365E-01  2680   0.396E+00    0.283E+01
DAV:   3    -0.165895546619E+03    0.47843E-02   -0.59917E-02  3432   0.135E+00    0.231E+01
DAV:   4    -0.165894084526E+03    0.14621E-02   -0.11843E-02  2720   0.529E-01    0.177E+01
DAV:   5    -0.165893360175E+03    0.72435E-03   -0.26815E-03  1752   0.360E-01    0.135E+01
DAV:   6    -0.165893333540E+03    0.26635E-04   -0.19535E-03  1792   0.178E-01    0.103E+01
DAV:   7    -0.165893426064E+03   -0.92524E-04   -0.58034E-04  1304   0.114E-01
   1 F= -.16589343E+03 E0= -.16589343E+03  d E =-.777298E-75
```

These are its levels at every point that was run.

```
 k-point     1 :       0.0000    0.0000    0.0000
  band No.  band energies     occupation
    156      -0.0418      2.00000
    157       0.6436      2.00000
    158       4.9070      0.00000
    159       5.4638      0.00000
 k-point     2 :       0.5000    0.0000    0.0000
  band No.  band energies     occupation
    156      -0.0277      2.00000
    157       0.6542      2.00000
    158       5.1467      0.00000
    159       5.4284      0.00000
 k-point     3 :       0.0000    0.5000    0.0000
  band No.  band energies     occupation
    156      -0.0325      2.00000
    157       0.7449      2.00000
    158       4.6959      0.00000
    159       5.5578      0.00000
 k-point     4 :       0.5000    0.5000    0.0000
  band No.  band energies     occupation
    156      -0.0198      2.00000
    157       0.7482      2.00000
    158       4.8338      0.00000
    159       5.3448      0.00000
 k-point     5 :       0.0000    0.3333    0.5000
  band No.  band energies     occupation
    156      -0.0347      2.00000
    157       0.7254      2.00000
    158       4.7899      0.00000
    159       5.4442      0.00000
 k-point     6 :       0.0000    0.3333    0.0000
  band No.  band energies     occupation
    156      -0.0347      2.00000
    157       0.7188      2.00000
    158       4.7603      0.00000
    159       5.5371      0.00000
```

The valence top lies at (0.5, 0.5, 0) and the conduction bottom at (0, 0.5, 0), so the gap is 4.6959 − 0.7482 = 3.948 eV. Among these points the least direct gap is 3.951 eV, at (0, 0.5, 0). At the same settings the hybrid thus changes the gap by +0.944 eV. Those settings, with no rVV10, a lower cutoff and fewer points, take the gap from r²SCAN+rVV10's 3.041 to 3.004 eV, which no error bar here covers. Against the gap of the spectrum's own bands, HSE06's lies 3.9477 − 3.0406 = 0.9071 eV higher. Moving all their empty levels up by that puts their least direct gap at 3.045 + 0.907 = 3.95 eV.

For an error bar both were run again on a 1×1×1 mesh. First r²SCAN, then HSE06:

```
 k-point     2 :       0.0000    0.3333    0.5000
  band No.  band energies     occupation
    156       1.0293      2.00000
    157       1.4042      2.00000
    158       4.5204      0.00000
    159       5.1849      0.00000
 k-point     3 :       0.0000    0.3333    0.0000
  band No.  band energies     occupation
    156       1.0293      2.00000
    157       1.3998      2.00000
    158       4.5022      0.00000
    159       5.2383      0.00000
```

```
 k-point     2 :       0.0000    0.3333    0.5000
  band No.  band energies     occupation
    156      -0.0520      2.00000
    157       0.7062      2.00000
    158       4.7774      0.00000
    159       5.4389      0.00000
 k-point     3 :       0.0000    0.3333    0.0000
  band No.  band energies     occupation
    156      -0.0521      2.00000
    157       0.6993      2.00000
    158       4.7489      0.00000
    159       5.5312      0.00000
```

Here the gaps are 4.5022 − 1.4042 = 3.098 eV and 4.7489 − 0.7062 = 4.043 eV, so the hybrid's change is +0.945 eV. HSE06's gaps on the two meshes differ by |3.9477 − 4.0427| = 0.0950 eV.

Spin–orbit coupling was left out, since no p, d or f shell of arsenic or a heavier element makes up 5% of either band edge.

#### Which transitions are allowed

A transition's oscillator strength along an axis is f = ΔE |r|² / (ħ²/2m), with r the dipole between its two states, read from VASP's file WAVEDER. It is added up over degenerate levels, for one spin. ħ²/2m is 3.810 eV Å². Here and below, physical constants are CODATA's. V1 is the highest filled band and C1 the lowest empty one. Here a transition counts as allowed if f reaches 0.05 along some axis, as forbidden if it stays under 0.001, and as weak in between. These are the lowest at the points of the further run, among those from at most the 11 highest filled bands to at most the 7 lowest empty ones, with r²SCAN+rVV10's own energies.

At (0, 0.333, 0):

| ΔE (eV) | From | To | r² along x, y, z (Å²) | f along x | f along y | f along z | Kind |
| --- | --- | --- | --- | --- | --- | --- | --- |
| 3.045 | V1 (Cu d 66%, Cl p 14% and Ga s 11%) | C1 (Ag s 22%, Cl p 17% and Cl s 15%) | 0.0015, 0.3941, 0.0020 | 0.0012 | 0.3150 | 0.0016 | allowed |
| 3.421 | V2 (Cu d 89%) | C1 (Ag s 22%, Cl p 17% and Cl s 15%) | 0.0001, 0.0160, 0.0027 | 0.0001 | 0.0144 | 0.0024 | weak |
| 3.659 | V3 (Cu d 90%) | C1 (Ag s 22%, Cl p 17% and Cl s 15%) | 0.0627, 0.2027, 0.0021 | 0.0603 | 0.1947 | 0.0020 | allowed |
| 3.741 | V4 (Cu d 95%) | C1 (Ag s 22%, Cl p 17% and Cl s 15%) | 0.0023, 0.0244, 0.0062 | 0.0023 | 0.0239 | 0.0061 | weak |
| 3.793 | V1 (Cu d 66%, Cl p 14% and Ga s 11%) | C2 (Ga s 40% and Cl p 17%) | 0.1952, 0.0537, 0.1510 | 0.1943 | 0.0534 | 0.1503 | allowed |
| 3.955 | V5 (Cu d 96%) | C1 (Ag s 22%, Cl p 17% and Cl s 15%) | 0.0088, 0.0466, 0.0080 | 0.0092 | 0.0483 | 0.0083 | weak |
| 4.001 | V1 (Cu d 66%, Cl p 14% and Ga s 11%) | C3 (Cl p 14%, Ga p 14%, Cs s 14%, Cl s 12% and Ga s 12%) | 0.0156, 0.0482, 0.0636 | 0.0164 | 0.0506 | 0.0668 | allowed |
| 4.072 | V1 (Cu d 66%, Cl p 14% and Ga s 11%) | C4 (Cl p 17%, Cs d 17%, Ga p 15%, Cu d 11% and Cs s 10%) | 0.0430, 0.0023, 0.1558 | 0.0460 | 0.0025 | 0.1665 | allowed |
| 4.169 | V2 (Cu d 89%) | C2 (Ga s 40% and Cl p 17%) | 0.0060, 0.0032, 0.0075 | 0.0066 | 0.0035 | 0.0082 | weak |
| 4.316 | V1 (Cu d 66%, Cl p 14% and Ga s 11%) | C5 (Cs d 23% and Cl p 21%) | 0.0171, 0.0199, 0.0182 | 0.0194 | 0.0226 | 0.0207 | weak |
| 4.377 | V2 (Cu d 89%) | C3 (Cl p 14%, Ga p 14%, Cs s 14%, Cl s 12% and Ga s 12%) | 0.0074, 0.0100, 0.0199 | 0.0085 | 0.0115 | 0.0229 | weak |
| 4.378 | V6 (Ag d 58% and Cl p 30%) | C1 (Ag s 22%, Cl p 17% and Cl s 15%) | 0.0442, 0.0482, 0.0150 | 0.0508 | 0.0553 | 0.0173 | allowed |

At (0, 0.333, 0.5):

| ΔE (eV) | From | To | r² along x, y, z (Å²) | f along x | f along y | f along z | Kind |
| --- | --- | --- | --- | --- | --- | --- | --- |
| 3.063 | V1 (Cu d 66%, Cl p 14% and Ga s 11%) | C1 (Ag s 23%, Cl p 18% and Cl s 14%) | 0.0015, 0.3955, 0.0058 | 0.0012 | 0.3179 | 0.0046 | allowed |
| 3.443 | V2 (Cu d 89%) | C1 (Ag s 23%, Cl p 18% and Cl s 14%) | 0.0001, 0.0173, 0.0014 | 0.0001 | 0.0156 | 0.0013 | weak |
| 3.681 | V3 (Cu d 90%) | C1 (Ag s 23%, Cl p 18% and Cl s 14%) | 0.0634, 0.2067, 0.0013 | 0.0613 | 0.1997 | 0.0012 | allowed |
| 3.726 | V1 (Cu d 66%, Cl p 14% and Ga s 11%) | C2 (Ga s 32% and Cl p 16%) | 0.1396, 0.0402, 0.2838 | 0.1365 | 0.0393 | 0.2776 | allowed |
| 3.763 | V4 (Cu d 95%) | C1 (Ag s 23%, Cl p 18% and Cl s 14%) | 0.0023, 0.0237, 0.0072 | 0.0023 | 0.0234 | 0.0071 | weak |
| 3.967 | V1 (Cu d 66%, Cl p 14% and Ga s 11%) | C3 (Cl p 17%, Ga p 17%, Ga s 14%, Cs d 14% and Cu d 12%) | 0.1041, 0.0259, 0.1110 | 0.1084 | 0.0270 | 0.1155 | allowed |
| 3.977 | V5 (Cu d 96%) | C1 (Ag s 23%, Cl p 18% and Cl s 14%) | 0.0095, 0.0477, 0.0078 | 0.0099 | 0.0498 | 0.0082 | weak |
| 4.107 | V2 (Cu d 89%) | C2 (Ga s 32% and Cl p 16%) | 0.0020, 0.0006, 0.0239 | 0.0022 | 0.0007 | 0.0258 | weak |
| 4.178 | V1 (Cu d 66%, Cl p 14% and Ga s 11%) | C4 (Cl p 20%, Cs d 14%, Ga p 12% and Ga s 10%) | 0.0314, 0.0433, 0.0135 | 0.0345 | 0.0475 | 0.0148 | weak |
| 4.345 | V3 (Cu d 90%) | C2 (Ga s 32% and Cl p 16%) | 0.0127, 0.0091, 0.0092 | 0.0145 | 0.0104 | 0.0105 | weak |
| 4.348 | V2 (Cu d 89%) | C3 (Cl p 17%, Ga p 17%, Ga s 14%, Cs d 14% and Cu d 12%) | 0.0229, 0.0281, 0.0619 | 0.0262 | 0.0320 | 0.0707 | allowed |
| 4.378 | V1 (Cu d 66%, Cl p 14% and Ga s 11%) | C5 (Cl p 18%, Cs d 14%, Cs s 12%, Cl s 11% and Ga s 10%) | 0.0104, 0.0030, 0.0420 | 0.0119 | 0.0035 | 0.0482 | weak |

At Γ:

| ΔE (eV) | From | To | r² along x, y, z (Å²) | f along x | f along y | f along z | Kind |
| --- | --- | --- | --- | --- | --- | --- | --- |
| 3.274 | V1 (Cu d 70%, Cl p 13% and Ga s 10%) | C1 (Cs s 21%, Cl s 19%, Ag s 18% and Cl p 16%) | 0.0011, 0.0001, 0.0078 | 0.0009 | 0.0000 | 0.0067 | weak |
| 3.616 | V2 (Cu d 89%) | C1 (Cs s 21%, Cl s 19%, Ag s 18% and Cl p 16%) | 0.0012, 0.0025, 0.0072 | 0.0011 | 0.0024 | 0.0068 | weak |
| 3.784 | V1 (Cu d 70%, Cl p 13% and Ga s 10%) | C2 (Ga p 19%, Cl p 18%, Ga s 14%, Cu p 12% and Cs d 11%) | 0.0854, 0.0011, 0.1548 | 0.0848 | 0.0011 | 0.1537 | allowed |
| 3.864 | V3 (Cu d 92%) | C1 (Cs s 21%, Cl s 19%, Ag s 18% and Cl p 16%) | 0.0329, 0.0243, 0.0005 | 0.0334 | 0.0246 | 0.0005 | weak |
| 3.927 | V1 (Cu d 70%, Cl p 13% and Ga s 10%) | C3 (Ga s 33%, Cl p 16% and Ga p 14%) | 0.1451, 0.1045, 0.0012 | 0.1496 | 0.1077 | 0.0013 | allowed |
| 3.934 | V4 (Cu d 95%) | C1 (Cs s 21%, Cl s 19%, Ag s 18% and Cl p 16%) | 0.0040, 0.0048, 0.0002 | 0.0042 | 0.0049 | 0.0002 | weak |
| 4.122 | V1 (Cu d 70%, Cl p 13% and Ga s 10%) | C4 (Cl p 21%, Ag s 15%, Cs d 14%, Cl s 11% and Cs s 11%) | 0.0160, 0.0207, 0.0255 | 0.0173 | 0.0223 | 0.0276 | weak |
| 4.126 | V2 (Cu d 89%) | C2 (Ga p 19%, Cl p 18%, Ga s 14%, Cu p 12% and Cs d 11%) | 0.0009, 0.0000, 0.0138 | 0.0009 | 0.0000 | 0.0150 | weak |
| 4.138 | V1 (Cu d 70%, Cl p 13% and Ga s 10%) | C5 (Cl p 18%, Ga p 14%, Ga s 13% and Cu s 11%) | 0.0179, 0.0342, 0.1948 | 0.0195 | 0.0372 | 0.2116 | allowed |
| 4.143 | V5 (Cu d 96%) | C1 (Cs s 21%, Cl s 19%, Ag s 18% and Cl p 16%) | 0.0038, 0.0019, 0.0000 | 0.0042 | 0.0021 | 0.0000 | weak |
| 4.269 | V2 (Cu d 89%) | C3 (Ga s 33%, Cl p 16% and Ga p 14%) | 0.0194, 0.0087, 0.0265 | 0.0218 | 0.0097 | 0.0297 | weak |
| 4.374 | V3 (Cu d 92%) | C2 (Ga p 19%, Cl p 18%, Ga s 14%, Cu p 12% and Cs d 11%) | 0.0820, 0.0140, 0.0060 | 0.0941 | 0.0160 | 0.0068 | allowed |

The lowest transition, at (0, 0.333, 0), goes from Cu d 66%, Cl p 14% and Ga s 11% to Ag s 22%, Cl p 17% and Cl s 15%. It is allowed, with f = 0.315 along y.

#### The spectrum

These are rows of VASP's imaginary part, every 0.1 eV and then every 0.5, on the 3×3×2 mesh, from just under the gap, before any shift.

```
  frequency dependent IMAGINARY DIELECTRIC FUNCTION (independent particle, no local field effects) density-density
     E(ev)      X         Y         Z        XY        YZ        ZX
    2.800000    0.000000    0.000000    0.000000    0.000000    0.000000    0.000000
    2.900000    0.000000    0.000000    0.000000    0.000000    0.000000    0.000000
    3.000000    0.000000    0.000000    0.000000    0.000000    0.000000    0.000000
    3.100000    0.048081    1.093462    0.014907   -0.076069    0.017436   -0.003859
    3.200000    0.115997    0.512894    0.030942   -0.045461    0.012399   -0.027936
    3.300000    0.161540    0.348129    0.040242   -0.047739    0.014684   -0.040489
    3.400000    0.137958    0.148976    0.024898   -0.038437    0.010969   -0.034192
    3.500000    0.008981    0.054568    0.009909    0.005799    0.006033    0.001343
    3.600000    0.018573    0.021280    0.009544   -0.002963    0.000418    0.003778
    3.700000    1.388602    0.734962    1.178035   -0.085237    0.218519   -1.036444
    3.800000    0.161571    0.438866    0.029706    0.204459   -0.067994   -0.002014
    3.900000    0.470587    0.572369    0.147809   -0.096227   -0.046426    0.055244
    4.000000    1.042165    0.712366    1.242052   -0.454780   -0.220314    0.730851
    4.100000    0.356113    0.415181    1.533291    0.024494    0.536272    0.437678
    4.200000    0.017586    0.066052    0.032821   -0.022687    0.034992   -0.004908
    4.300000    0.234792    0.165520    0.378283    0.008972    0.127852   -0.130556
    4.400000    0.238964    0.267145    0.494073   -0.168618    0.187741   -0.173429
    4.500000    0.241776    0.175186    0.346521   -0.118193    0.178756   -0.215344
    4.600000    0.370531    0.536266    0.394037   -0.192617    0.286249   -0.124311
    4.700000    0.255407    0.794242    0.281394   -0.106363   -0.037567   -0.049554
    4.800000    0.072065    0.474275    0.128551   -0.073260   -0.046761   -0.019030
    4.900000    0.146804    0.369551    0.136692   -0.051071   -0.008128   -0.014119
    5.000000    0.733021    0.407793    0.423226    0.183347    0.087678    0.138762
    5.100000    0.672231    0.271480    0.303221    0.243960    0.092085    0.161256
    5.200000    0.464884    0.311440    0.216847    0.166631    0.074958    0.055993
    5.300000    0.484135    0.383794    0.403154   -0.027652   -0.047210   -0.038796
    5.400000    0.322963    0.312433    0.324306   -0.051017    0.000620   -0.016025
    5.500000    0.447211    0.317038    0.280217   -0.036687   -0.005220   -0.022507
    5.600000    0.617523    0.866827    0.544439   -0.389866   -0.181574    0.119514
    5.700000    0.796735    0.587138    0.958444   -0.109865    0.013517   -0.238998
    5.800000    0.818561    0.638549    0.653060    0.049927   -0.017194   -0.133242
    5.900000    0.769915    0.690169    0.872410    0.181616    0.053924   -0.024605
    6.000000    0.679593    0.626265    0.830907    0.043198    0.026926    0.146890
    6.100000    0.790851    0.688152    1.147535    0.079824    0.017745    0.140912
    6.200000    0.771393    0.615342    1.056328    0.007529    0.060726    0.226330
    6.300000    0.821426    0.698680    0.854198   -0.004887    0.104461    0.183798
    6.400000    1.030483    0.893325    1.193271   -0.052145    0.092848    0.164698
    6.500000    0.942043    0.919067    1.287441    0.036367    0.086276    0.026931
    6.600000    0.937588    1.082990    1.632341    0.143823    0.203451    0.043230
    6.700000    0.963241    1.212766    1.221352    0.129967    0.003553    0.082367
    6.800000    1.227543    1.181166    1.520482    0.000024    0.078932   -0.017763
    6.900000    1.524545    1.372119    1.776327    0.096824    0.065635   -0.146759
    7.000000    1.498967    1.706394    1.698260    0.333348   -0.075279   -0.145711
    7.100000    2.102188    1.708481    1.773359    0.273407    0.170271    0.263713
    7.200000    2.323774    2.317784    2.812287    0.373344    0.497618    0.118521
    7.300000    1.874448    1.676325    1.874050    0.296211    0.034019   -0.029868
    7.400000    1.974180    1.830098    1.752841    0.160460   -0.077426    0.119636
    7.500000    2.131317    2.381282    2.377821   -0.082885   -0.024640    0.281050
    7.600000    2.765932    3.029234    2.550441    0.129773    0.009858    0.356745
    7.700000    2.560272    2.829357    2.630374    0.212715    0.030474    0.188905
    7.800000    2.660120    2.522509    2.987318   -0.014402   -0.168946    0.144784
    7.900000    2.697431    2.669195    2.506456   -0.013220    0.131075   -0.036116
    8.000000    2.801939    2.703711    2.930884    0.064250    0.071927   -0.011495
    8.100000    3.131193    2.887861    2.988937    0.010840    0.163293   -0.147243
    8.200000    2.706972    2.845281    2.886447    0.195716   -0.029014    0.069499
    8.300000    2.835796    3.208177    2.930389   -0.004266    0.026008   -0.006240
    8.400000    2.930085    2.990418    2.721598    0.355599    0.066691    0.259358
    8.500000    2.924941    3.159330    2.971876    0.152165   -0.014378    0.145545
    8.600000    2.676225    2.608223    2.808624   -0.241362    0.022014    0.039210
    8.700000    3.066931    2.971759    3.005565   -0.089581    0.049663    0.168785
    8.800000    2.677842    2.786228    2.803374    0.009025    0.068195    0.111338
    8.900000    2.758742    2.766604    2.561869   -0.302158    0.048189    0.194720
    9.000000    2.492116    2.478624    2.529594   -0.123779    0.078341    0.225764
    9.100000    2.724798    2.757715    2.753206    0.009376    0.055678    0.031739
    9.200000    2.526522    2.666328    2.596211   -0.263916    0.163946   -0.163564
    9.300000    2.759053    2.837501    2.765832   -0.146257    0.050148    0.014100
    9.400000    2.509939    2.888218    2.666283   -0.191694    0.162902    0.179281
    9.500000    2.650818    3.024360    2.507091   -0.034531   -0.004423    0.228984
    9.600000    2.826839    3.039159    2.541588   -0.057911    0.202304   -0.049777
    9.700000    2.522282    2.741298    2.588099   -0.052483    0.164133    0.018178
    9.800000    2.824630    2.723433    2.729393    0.119087    0.347845    0.063793
    9.900000    2.511414    2.740441    2.504932    0.017361    0.063433    0.321613
   10.000000    2.774470    2.812182    2.882206   -0.176737    0.148504    0.090988
   10.100000    2.787387    2.680377    2.719624    0.043346   -0.056093    0.060334
   10.200000    2.913550    2.739622    2.799379   -0.084398   -0.018995    0.276262
   10.300000    2.832644    2.581350    2.704343   -0.076041   -0.006713   -0.040354
   10.400000    2.446179    2.818050    2.657645   -0.084159   -0.109802    0.100433
   10.500000    3.012742    2.476407    2.430129   -0.078842    0.095908    0.285685
   10.600000    2.925248    2.625119    2.487742   -0.140728   -0.035922    0.060911
   10.700000    2.667124    2.499330    2.530518   -0.024924   -0.004849    0.070361
   10.800000    2.826300    2.464557    2.480547    0.018076   -0.065028    0.021847
   10.900000    3.190627    2.805812    2.884591   -0.123407    0.039014   -0.107804
   11.000000    2.891446    2.497296    2.697026    0.005527   -0.091905   -0.026621
   11.100000    2.833224    2.513426    2.362340   -0.141046    0.084193    0.060845
   11.200000    2.755574    2.611434    2.512368   -0.261048   -0.040070   -0.250529
   11.300000    2.733223    2.629500    2.617061   -0.045321   -0.085858    0.028165
   11.400000    2.466757    2.511811    2.243347    0.086766    0.008458    0.010536
   11.500000    2.594525    2.329635    2.338891   -0.060900   -0.156755    0.099665
   11.600000    2.756286    2.578776    2.585141   -0.200495   -0.045167   -0.060466
   11.700000    2.776379    2.684520    2.785725   -0.070453   -0.107646   -0.213787
   11.800000    2.691710    2.241277    2.399068    0.090463   -0.163321   -0.072876
   11.900000    2.877949    2.471107    2.801344   -0.024585   -0.174324    0.005982
   12.000000    2.630593    2.585208    2.487658    0.036038   -0.198500    0.053655
   12.100000    2.493124    2.209351    2.387516   -0.076024   -0.166498    0.067565
   12.200000    2.205728    2.208453    2.156475   -0.009944   -0.154064    0.013985
   12.300000    2.856665    2.428470    2.649641    0.007336   -0.024897   -0.019503
   12.400000    2.317271    2.268660    2.191667    0.068633    0.043497    0.044820
   12.500000    2.397631    2.461558    2.203127    0.089930    0.100662   -0.031631
   12.600000    2.731797    2.243844    2.565616    0.179813   -0.076073   -0.237674
   12.700000    2.537861    2.553420    2.551749    0.133194    0.217215   -0.207440
   12.800000    2.776205    2.290226    2.487692    0.258543   -0.032574   -0.125474
   12.900000    2.960055    2.466042    2.393237    0.420117    0.014721   -0.199750
   13.000000    3.008281    2.742721    2.845844    0.294762    0.042086   -0.153559
   13.500000    2.515679    2.402885    2.580073    0.037808    0.109523   -0.103877
   14.000000    2.535328    2.817643    2.505096   -0.001678   -0.142335    0.021044
   14.500000    2.325151    2.602594    2.585996    0.044881   -0.086968   -0.025652
   15.000000    2.387288    2.522448    2.360691    0.048614    0.033264   -0.104355
   15.500000    1.914510    2.033649    2.123518    0.034996    0.068674   -0.027248
   16.000000    1.698593    1.714212    1.611456   -0.080647    0.174717    0.036327
   16.500000    1.452705    1.365031    1.378771   -0.061707    0.027605   -0.019608
   17.000000    1.121962    1.301876    1.168140    0.010705   -0.001094    0.002346
   17.500000    1.038875    1.034657    1.044623   -0.015933   -0.070632    0.033165
   18.000000    0.974377    1.022283    0.983181    0.044283   -0.040046   -0.019043
   18.500000    0.835221    0.909489    0.810157    0.045742    0.049337    0.015511
   19.000000    0.727634    0.730033    0.764976    0.023268   -0.008981    0.011449
   19.500000    0.675702    0.633625    0.656502   -0.009545    0.007781   -0.006960
   20.000000    0.531035    0.510385    0.511410   -0.033029   -0.023208    0.001075
   20.500000    0.384767    0.422139    0.419610   -0.006389   -0.026982    0.000189
   21.000000    0.396120    0.393868    0.395833   -0.013392   -0.030511    0.006297
```

Every transition under 30 eV was moved up by the 0.907 eV that brings the gap to HSE06's, with its dipole kept, and ε₁ was found again. That takes the mean static permittivity from 2.82 to 2.66, with principal values from 2.64 to 2.69.

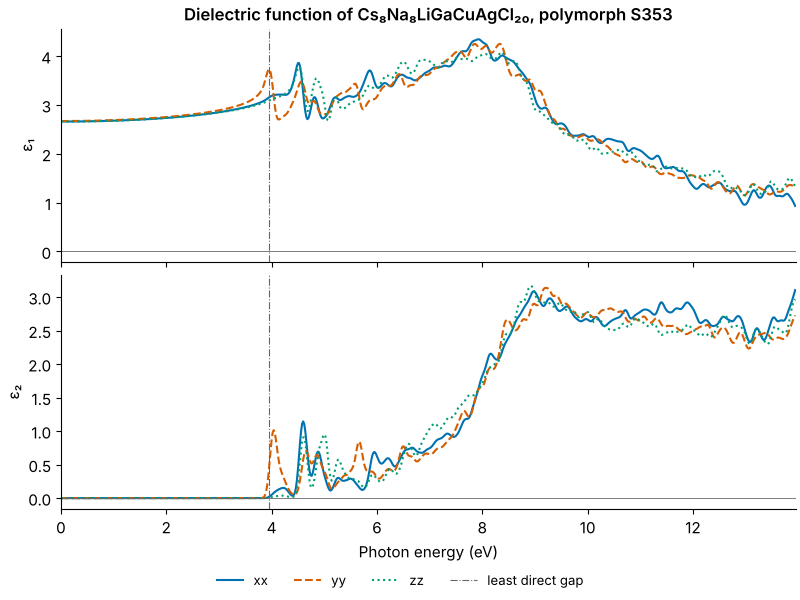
The real (top) and imaginary (bottom) diagonal parts of the dielectric tensor from independent transitions in r²SCAN+rVV10, moved up by 0.91 eV to HSE06's gap, smoothed by 0.05 eV.

The table gives the tensor that results, in the axes above, each value as a mean over 0.02 eV. The complex index is n + ik = √ε, the absorption coefficient is α = 4πk/λ, and the reflectance face on is |(√ε − 1)/(√ε + 1)|². In the table n, k and α are those of the mean of the tensor's diagonal, and R is the mean over its three principal polarisations.

| Energy (eV) | ε₁ xx | ε₁ yy | ε₁ zz | ε₁ xy | ε₁ xz | ε₁ yz | ε₂ xx | ε₂ yy | ε₂ zz | ε₂ xy | ε₂ xz | ε₂ yz | n | k | α (1/µm) | R (%) |
| --- | --- | --- | --- | --- | --- | --- | --- | --- | --- | --- | --- | --- | --- | --- | --- | --- |
| 0.0 | 2.66 | 2.67 | 2.66 | -0.01 | 0.00 | 0.02 | 0.00 | 0.00 | 0.00 | 0.00 | 0.00 | 0.00 | 1.632 | 0.000 | 0.00 | 5.8 |
| 0.5 | 2.66 | 2.67 | 2.66 | -0.01 | 0.00 | 0.02 | 0.00 | 0.00 | 0.00 | 0.00 | 0.00 | 0.00 | 1.633 | 0.000 | 0.00 | 5.8 |
| 1.0 | 2.68 | 2.69 | 2.68 | -0.01 | 0.00 | 0.02 | 0.00 | 0.00 | 0.00 | 0.00 | 0.00 | 0.00 | 1.637 | 0.000 | 0.00 | 5.8 |
| 1.5 | 2.70 | 2.71 | 2.70 | -0.01 | 0.00 | 0.03 | 0.00 | 0.00 | 0.00 | 0.00 | 0.00 | 0.00 | 1.644 | 0.000 | 0.00 | 5.9 |
| 2.0 | 2.73 | 2.75 | 2.73 | -0.01 | 0.00 | 0.03 | 0.00 | 0.00 | 0.00 | 0.00 | 0.00 | 0.00 | 1.655 | 0.000 | 0.00 | 6.1 |
| 2.5 | 2.78 | 2.81 | 2.78 | -0.01 | -0.01 | 0.03 | 0.00 | 0.00 | 0.00 | 0.00 | 0.00 | 0.00 | 1.670 | 0.000 | 0.00 | 6.3 |
| 3.0 | 2.85 | 2.89 | 2.84 | -0.02 | -0.01 | 0.04 | 0.00 | 0.00 | 0.00 | 0.00 | 0.00 | 0.00 | 1.692 | 0.000 | 0.00 | 6.6 |
| 3.1 | 2.87 | 2.91 | 2.86 | -0.02 | -0.01 | 0.04 | 0.00 | 0.00 | 0.00 | 0.00 | 0.00 | 0.00 | 1.697 | 0.000 | 0.00 | 6.7 |
| 3.2 | 2.89 | 2.94 | 2.88 | -0.02 | -0.01 | 0.04 | 0.00 | 0.00 | 0.00 | 0.00 | 0.00 | 0.00 | 1.703 | 0.000 | 0.00 | 6.8 |
| 3.3 | 2.91 | 2.96 | 2.90 | -0.02 | -0.02 | 0.04 | 0.00 | 0.00 | 0.00 | 0.00 | 0.00 | 0.00 | 1.709 | 0.000 | 0.00 | 6.9 |
| 3.4 | 2.93 | 3.00 | 2.92 | -0.02 | -0.02 | 0.04 | 0.00 | 0.00 | 0.00 | 0.00 | 0.00 | 0.00 | 1.717 | 0.000 | 0.00 | 7.0 |
| 3.5 | 2.95 | 3.04 | 2.94 | -0.03 | -0.02 | 0.04 | 0.00 | 0.00 | 0.00 | 0.00 | 0.00 | 0.00 | 1.725 | 0.000 | 0.00 | 7.1 |
| 3.6 | 2.98 | 3.09 | 2.96 | -0.03 | -0.03 | 0.05 | 0.00 | 0.00 | 0.00 | 0.00 | 0.00 | 0.00 | 1.735 | 0.000 | 0.00 | 7.2 |
| 3.7 | 3.01 | 3.16 | 2.99 | -0.04 | -0.03 | 0.05 | 0.00 | 0.00 | 0.00 | 0.00 | 0.00 | 0.00 | 1.748 | 0.000 | 0.00 | 7.4 |
| 3.8 | 3.05 | 3.27 | 3.02 | -0.04 | -0.04 | 0.05 | 0.00 | 0.00 | 0.00 | 0.00 | 0.00 | 0.00 | 1.765 | 0.000 | 0.00 | 7.6 |
| 3.9 | 3.11 | 3.52 | 3.06 | -0.06 | -0.05 | 0.06 | 0.00 | 0.00 | 0.00 | 0.00 | 0.00 | 0.00 | 1.798 | 0.000 | 0.00 | 8.1 |
| 4.0 | 3.19 | 3.74 | 3.11 | -0.07 | -0.07 | 0.07 | 0.04 | 1.06 | 0.01 | -0.07 | 0.00 | 0.02 | 1.833 | 0.101 | 4.10 | 8.9 |
| 4.1 | 3.21 | 2.56 | 3.15 | -0.02 | -0.08 | 0.07 | 0.11 | 0.53 | 0.03 | -0.05 | -0.03 | 0.01 | 1.725 | 0.065 | 2.68 | 7.2 |
| 4.2 | 3.21 | 2.75 | 3.19 | -0.02 | -0.08 | 0.07 | 0.16 | 0.36 | 0.04 | -0.05 | -0.04 | 0.01 | 1.748 | 0.053 | 2.27 | 7.5 |
| 4.3 | 3.19 | 2.81 | 3.25 | -0.01 | -0.08 | 0.08 | 0.14 | 0.16 | 0.03 | -0.04 | -0.03 | 0.01 | 1.756 | 0.031 | 1.37 | 7.5 |
| 4.4 | 3.39 | 3.05 | 3.40 | -0.04 | -0.17 | 0.10 | 0.01 | 0.05 | 0.01 | 0.01 | 0.00 | 0.01 | 1.811 | 0.006 | 0.29 | 8.3 |
| 4.5 | 4.03 | 3.34 | 3.82 | -0.20 | -0.57 | 0.22 | 0.02 | 0.02 | 0.01 | 0.00 | 0.00 | 0.00 | 1.931 | 0.004 | 0.19 | 10.0 |
| 4.6 | 3.25 | 3.57 | 3.54 | 0.26 | 0.02 | 0.00 | 1.35 | 0.69 | 1.12 | -0.11 | -1.00 | 0.22 | 1.879 | 0.280 | 13.05 | 10.8 |
| 4.7 | 2.53 | 2.82 | 2.70 | -0.05 | 0.77 | -0.10 | 0.26 | 0.54 | 0.11 | 0.23 | -0.08 | -0.05 | 1.641 | 0.093 | 4.42 | 6.1 |
| 4.8 | 3.37 | 3.25 | 3.50 | -0.45 | 0.49 | 0.05 | 0.38 | 0.50 | 0.11 | -0.01 | 0.04 | -0.04 | 1.839 | 0.089 | 4.34 | 8.8 |
| 4.9 | 2.88 | 2.79 | 3.50 | 0.03 | 0.29 | 0.21 | 0.94 | 0.71 | 1.09 | -0.42 | 0.62 | -0.19 | 1.767 | 0.259 | 12.84 | 8.7 |
| 5.0 | 2.80 | 2.91 | 3.49 | 0.18 | 0.09 | 0.36 | 0.34 | 0.39 | 1.39 | 0.01 | 0.40 | 0.48 | 1.762 | 0.200 | 10.15 | 8.3 |
| 5.1 | 2.91 | 2.84 | 2.65 | 0.02 | -0.22 | -0.09 | 0.02 | 0.07 | 0.04 | -0.02 | 0.00 | 0.04 | 1.674 | 0.013 | 0.65 | 6.4 |
| 5.2 | 3.22 | 3.16 | 3.29 | 0.00 | -0.14 | 0.09 | 0.22 | 0.16 | 0.36 | 0.00 | -0.12 | 0.12 | 1.796 | 0.069 | 3.64 | 8.2 |
| 5.3 | 3.00 | 3.18 | 2.71 | -0.10 | 0.02 | -0.06 | 0.27 | 0.26 | 0.58 | -0.15 | -0.20 | 0.21 | 1.725 | 0.107 | 5.74 | 7.3 |
| 5.4 | 3.12 | 3.05 | 2.88 | 0.16 | 0.14 | -0.16 | 0.29 | 0.42 | 0.40 | -0.24 | -0.26 | 0.28 | 1.739 | 0.106 | 5.79 | 7.7 |
| 5.5 | 3.21 | 3.34 | 3.11 | 0.12 | 0.18 | -0.13 | 0.35 | 0.51 | 0.36 | -0.20 | -0.13 | 0.27 | 1.797 | 0.113 | 6.30 | 8.4 |
| 5.6 | 3.21 | 3.68 | 3.15 | 0.15 | 0.19 | -0.30 | 0.23 | 0.62 | 0.25 | -0.10 | -0.06 | 0.00 | 1.831 | 0.100 | 5.67 | 8.7 |
| 5.7 | 3.29 | 2.59 | 3.08 | 0.18 | 0.15 | 0.04 | 0.09 | 0.72 | 0.16 | -0.09 | -0.01 | -0.11 | 1.731 | 0.094 | 5.41 | 7.4 |
| 5.8 | 3.57 | 3.01 | 3.33 | 0.24 | 0.19 | 0.01 | 0.15 | 0.38 | 0.14 | -0.06 | -0.02 | -0.01 | 1.818 | 0.062 | 3.63 | 8.5 |
| 5.9 | 3.78 | 3.13 | 3.34 | 0.26 | 0.23 | 0.10 | 0.69 | 0.42 | 0.44 | 0.17 | 0.12 | 0.06 | 1.853 | 0.139 | 8.33 | 9.1 |
| 6.0 | 3.30 | 3.14 | 3.32 | 0.03 | 0.02 | -0.08 | 0.71 | 0.28 | 0.33 | 0.25 | 0.18 | 0.11 | 1.808 | 0.122 | 7.43 | 8.6 |
| 6.1 | 3.41 | 3.38 | 3.50 | -0.10 | -0.01 | -0.10 | 0.49 | 0.31 | 0.23 | 0.17 | 0.05 | 0.08 | 1.854 | 0.093 | 5.72 | 9.1 |
| 6.2 | 3.36 | 3.40 | 3.65 | -0.14 | 0.01 | -0.18 | 0.58 | 0.42 | 0.41 | -0.03 | -0.05 | -0.03 | 1.867 | 0.125 | 7.87 | 9.3 |
| 6.3 | 3.26 | 3.40 | 3.48 | -0.04 | 0.11 | -0.03 | 0.41 | 0.32 | 0.36 | -0.07 | -0.01 | -0.02 | 1.841 | 0.099 | 6.30 | 8.9 |
| 6.4 | 3.59 | 3.65 | 3.74 | -0.27 | 0.10 | -0.15 | 0.48 | 0.39 | 0.31 | -0.05 | 0.00 | -0.02 | 1.916 | 0.103 | 6.65 | 10.0 |
| 6.5 | 3.69 | 3.44 | 3.95 | 0.07 | -0.04 | 0.02 | 0.62 | 0.87 | 0.55 | -0.41 | 0.14 | -0.21 | 1.929 | 0.177 | 11.64 | 10.6 |
| 6.6 | 3.60 | 3.46 | 3.74 | 0.27 | -0.07 | 0.15 | 0.70 | 0.55 | 0.91 | -0.11 | -0.22 | 0.02 | 1.906 | 0.189 | 12.66 | 10.1 |
| 6.7 | 3.44 | 3.33 | 3.57 | 0.29 | 0.22 | 0.07 | 0.81 | 0.63 | 0.65 | 0.04 | -0.16 | -0.03 | 1.865 | 0.187 | 12.71 | 9.5 |
| 6.8 | 3.54 | 3.58 | 3.98 | 0.10 | 0.20 | 0.12 | 0.74 | 0.59 | 0.77 | 0.14 | -0.02 | 0.04 | 1.932 | 0.181 | 12.50 | 10.4 |
| 6.9 | 3.70 | 3.63 | 3.94 | 0.08 | 0.23 | 0.03 | 0.66 | 0.66 | 0.84 | 0.05 | 0.11 | 0.03 | 1.947 | 0.185 | 12.94 | 10.7 |
| 7.0 | 3.69 | 3.62 | 3.91 | 0.07 | 0.21 | 0.08 | 0.75 | 0.65 | 1.09 | 0.07 | 0.11 | 0.03 | 1.945 | 0.213 | 15.14 | 10.8 |
| 7.1 | 3.78 | 3.79 | 3.82 | 0.04 | 0.12 | 0.11 | 0.82 | 0.66 | 1.13 | -0.01 | 0.24 | 0.06 | 1.961 | 0.222 | 15.98 | 11.1 |
| 7.2 | 3.74 | 3.78 | 3.81 | 0.06 | -0.05 | 0.03 | 0.86 | 0.72 | 0.90 | 0.01 | 0.20 | 0.10 | 1.954 | 0.211 | 15.39 | 10.9 |
| 7.3 | 3.92 | 3.97 | 3.94 | 0.10 | -0.04 | -0.03 | 0.94 | 0.80 | 1.12 | -0.04 | 0.17 | 0.11 | 1.999 | 0.239 | 17.69 | 11.7 |
| 7.4 | 3.79 | 3.95 | 3.80 | 0.16 | 0.03 | -0.01 | 0.96 | 0.95 | 1.33 | 0.03 | 0.02 | 0.09 | 1.980 | 0.273 | 20.44 | 11.6 |
| 7.5 | 3.98 | 4.14 | 4.09 | 0.19 | -0.06 | -0.07 | 0.92 | 1.07 | 1.43 | 0.15 | 0.07 | 0.17 | 2.036 | 0.279 | 21.23 | 12.4 |
| 7.6 | 4.16 | 4.21 | 3.93 | 0.09 | -0.07 | -0.14 | 0.97 | 1.18 | 1.32 | 0.13 | 0.08 | -0.01 | 2.044 | 0.283 | 21.82 | 12.5 |
| 7.7 | 4.06 | 3.87 | 4.06 | 0.04 | -0.11 | 0.08 | 1.22 | 1.22 | 1.46 | 0.01 | 0.01 | 0.04 | 2.025 | 0.322 | 25.11 | 12.5 |
| 7.8 | 4.41 | 4.26 | 3.92 | 0.24 | -0.01 | -0.10 | 1.39 | 1.27 | 1.66 | 0.08 | -0.16 | 0.09 | 2.078 | 0.347 | 27.41 | 13.4 |
| 7.9 | 4.31 | 4.21 | 3.97 | 0.20 | 0.10 | 0.13 | 1.51 | 1.68 | 1.69 | 0.29 | -0.13 | -0.10 | 2.078 | 0.391 | 31.30 | 13.7 |
| 8.0 | 4.15 | 4.03 | 3.99 | 0.06 | 0.15 | 0.04 | 1.99 | 1.66 | 1.71 | 0.18 | 0.06 | 0.07 | 2.060 | 0.433 | 35.13 | 13.7 |
| 8.1 | 4.21 | 4.24 | 4.13 | 0.05 | 0.03 | -0.03 | 2.13 | 2.03 | 2.19 | 0.29 | 0.00 | 0.27 | 2.108 | 0.502 | 41.22 | 15.0 |
| 8.2 | 3.81 | 3.99 | 4.00 | -0.25 | 0.18 | -0.15 | 1.97 | 1.75 | 1.91 | 0.30 | -0.02 | 0.05 | 2.036 | 0.461 | 38.28 | 13.7 |
| 8.3 | 3.89 | 4.21 | 3.97 | -0.40 | 0.31 | -0.13 | 2.06 | 1.95 | 1.87 | 0.18 | 0.05 | -0.07 | 2.062 | 0.476 | 40.04 | 14.2 |
| 8.4 | 4.07 | 4.44 | 4.19 | -0.32 | 0.14 | -0.04 | 2.20 | 2.34 | 2.33 | -0.05 | 0.35 | -0.03 | 2.127 | 0.538 | 45.80 | 15.5 |
| 8.5 | 4.05 | 3.87 | 3.92 | -0.15 | -0.03 | -0.10 | 2.52 | 2.84 | 2.40 | 0.15 | 0.28 | 0.08 | 2.081 | 0.621 | 53.54 | 15.8 |
| 8.6 | 3.83 | 3.61 | 3.94 | -0.05 | -0.25 | 0.01 | 2.56 | 2.64 | 2.49 | 0.15 | 0.22 | -0.05 | 2.046 | 0.627 | 54.65 | 15.4 |
| 8.7 | 3.65 | 3.65 | 3.64 | -0.08 | -0.14 | 0.04 | 2.71 | 2.57 | 3.10 | -0.05 | 0.11 | -0.18 | 2.030 | 0.688 | 60.69 | 15.9 |
| 8.8 | 3.64 | 3.40 | 3.56 | -0.06 | -0.09 | 0.16 | 2.71 | 2.71 | 2.54 | -0.02 | -0.03 | 0.10 | 1.994 | 0.666 | 59.38 | 15.2 |
| 8.9 | 3.52 | 3.65 | 3.11 | -0.02 | -0.24 | -0.01 | 2.91 | 2.73 | 3.17 | 0.08 | -0.01 | 0.08 | 1.993 | 0.736 | 66.39 | 16.2 |
| 9.0 | 3.05 | 3.26 | 2.75 | -0.11 | 0.18 | 0.06 | 3.19 | 2.88 | 3.03 | 0.00 | -0.21 | 0.13 | 1.910 | 0.794 | 72.42 | 16.1 |
| 9.1 | 2.91 | 3.40 | 2.97 | -0.01 | 0.09 | -0.01 | 2.84 | 2.86 | 2.94 | 0.12 | 0.01 | -0.02 | 1.913 | 0.753 | 69.45 | 15.5 |
| 9.2 | 3.04 | 2.86 | 2.82 | -0.06 | 0.07 | 0.00 | 2.86 | 3.15 | 2.91 | 0.02 | -0.01 | -0.03 | 1.879 | 0.791 | 73.79 | 15.7 |
| 9.3 | 2.79 | 2.51 | 2.62 | -0.15 | 0.32 | 0.11 | 2.91 | 3.14 | 2.80 | 0.27 | 0.17 | -0.01 | 1.816 | 0.811 | 76.49 | 15.5 |
| 9.4 | 2.54 | 2.62 | 2.63 | -0.34 | -0.05 | 0.04 | 2.88 | 3.12 | 2.88 | 0.14 | 0.18 | -0.02 | 1.807 | 0.818 | 77.97 | 15.5 |
| 9.5 | 2.59 | 2.45 | 2.39 | -0.32 | 0.08 | 0.06 | 2.79 | 2.75 | 2.94 | -0.11 | 0.05 | 0.03 | 1.766 | 0.801 | 77.13 | 14.9 |
| 9.6 | 2.62 | 2.40 | 2.42 | -0.07 | 0.11 | -0.09 | 2.94 | 3.01 | 2.91 | -0.13 | 0.19 | 0.07 | 1.780 | 0.830 | 80.78 | 15.4 |
| 9.7 | 2.35 | 2.31 | 2.38 | -0.17 | -0.26 | 0.00 | 2.78 | 2.95 | 2.88 | -0.01 | 0.21 | 0.04 | 1.739 | 0.825 | 81.09 | 15.1 |
| 9.8 | 2.47 | 2.37 | 2.15 | -0.08 | -0.05 | 0.06 | 2.66 | 2.70 | 2.62 | -0.31 | 0.17 | 0.01 | 1.713 | 0.777 | 77.19 | 14.0 |
| 9.9 | 2.47 | 2.37 | 2.14 | 0.09 | -0.07 | 0.05 | 2.61 | 2.66 | 2.79 | -0.19 | 0.15 | 0.08 | 1.715 | 0.783 | 78.59 | 14.1 |
| 10.0 | 2.37 | 2.25 | 2.21 | -0.11 | -0.01 | 0.10 | 2.70 | 2.77 | 2.77 | 0.02 | 0.02 | 0.03 | 1.710 | 0.804 | 81.47 | 14.4 |
| 10.1 | 2.53 | 2.28 | 2.06 | -0.09 | -0.11 | 0.05 | 2.53 | 2.71 | 2.61 | -0.21 | -0.06 | 0.16 | 1.698 | 0.770 | 78.78 | 13.7 |
| 10.2 | 2.26 | 2.31 | 2.16 | 0.01 | 0.11 | -0.08 | 2.64 | 2.76 | 2.73 | -0.11 | -0.01 | 0.06 | 1.698 | 0.798 | 82.54 | 14.2 |
| 10.3 | 2.20 | 2.13 | 2.02 | 0.07 | -0.01 | -0.05 | 2.55 | 2.95 | 2.59 | -0.19 | 0.13 | 0.15 | 1.665 | 0.810 | 84.51 | 14.2 |
| 10.4 | 2.32 | 2.20 | 1.96 | 0.03 | -0.04 | -0.02 | 2.61 | 2.93 | 2.48 | -0.06 | 0.15 | 0.00 | 1.672 | 0.800 | 84.28 | 14.0 |
| 10.5 | 2.29 | 2.02 | 1.99 | -0.02 | -0.07 | 0.05 | 2.73 | 2.89 | 2.50 | -0.04 | -0.01 | 0.15 | 1.663 | 0.814 | 86.62 | 14.2 |
| 10.6 | 2.17 | 1.94 | 2.14 | 0.10 | 0.09 | -0.04 | 2.70 | 2.78 | 2.54 | -0.04 | 0.02 | 0.15 | 1.654 | 0.808 | 86.84 | 14.1 |
| 10.7 | 2.25 | 1.71 | 2.04 | 0.09 | 0.08 | -0.10 | 2.83 | 2.74 | 2.62 | 0.05 | 0.07 | 0.35 | 1.640 | 0.832 | 90.28 | 14.4 |
| 10.8 | 1.98 | 1.86 | 2.08 | -0.01 | 0.02 | -0.15 | 2.53 | 2.67 | 2.48 | 0.06 | 0.30 | 0.06 | 1.614 | 0.794 | 86.92 | 13.5 |
| 10.9 | 2.04 | 1.83 | 2.02 | -0.05 | -0.14 | -0.16 | 2.75 | 2.78 | 2.77 | -0.12 | 0.09 | 0.10 | 1.637 | 0.845 | 93.37 | 14.7 |
| 11.0 | 2.04 | 1.88 | 1.86 | -0.04 | -0.06 | -0.24 | 2.75 | 2.58 | 2.65 | 0.00 | 0.04 | -0.03 | 1.614 | 0.825 | 91.93 | 14.1 |
| 11.1 | 1.92 | 1.66 | 1.79 | -0.11 | -0.13 | -0.11 | 2.85 | 2.67 | 2.62 | -0.04 | 0.22 | 0.00 | 1.589 | 0.855 | 96.16 | 14.5 |
| 11.2 | 1.83 | 1.71 | 1.87 | -0.05 | -0.10 | -0.02 | 2.80 | 2.59 | 2.56 | -0.08 | 0.01 | -0.01 | 1.582 | 0.838 | 95.08 | 14.1 |
| 11.3 | 1.91 | 1.71 | 1.60 | 0.03 | -0.17 | -0.17 | 2.58 | 2.80 | 2.71 | -0.10 | 0.16 | -0.09 | 1.573 | 0.856 | 98.09 | 14.5 |
| 11.4 | 1.83 | 1.53 | 1.80 | 0.05 | -0.13 | 0.06 | 3.01 | 2.56 | 2.39 | -0.06 | 0.25 | 0.11 | 1.563 | 0.849 | 98.14 | 14.2 |
| 11.5 | 1.76 | 1.66 | 1.77 | 0.04 | -0.21 | -0.21 | 2.85 | 2.65 | 2.45 | -0.11 | 0.03 | 0.01 | 1.564 | 0.847 | 98.73 | 14.3 |
| 11.6 | 1.72 | 1.67 | 1.64 | 0.03 | -0.16 | -0.15 | 2.69 | 2.46 | 2.51 | -0.05 | 0.07 | 0.01 | 1.539 | 0.830 | 97.55 | 13.8 |
| 11.7 | 1.62 | 1.46 | 1.70 | 0.13 | -0.24 | -0.15 | 2.81 | 2.47 | 2.48 | -0.04 | 0.02 | -0.02 | 1.522 | 0.850 | 100.82 | 14.2 |
| 11.8 | 1.70 | 1.44 | 1.70 | 0.04 | -0.21 | -0.10 | 2.88 | 2.62 | 2.62 | -0.09 | -0.09 | 0.02 | 1.544 | 0.876 | 104.81 | 14.7 |
| 11.9 | 1.51 | 1.62 | 1.69 | 0.08 | -0.05 | -0.16 | 2.88 | 2.42 | 2.67 | -0.03 | -0.04 | -0.04 | 1.534 | 0.865 | 104.33 | 14.4 |
| 12.0 | 1.36 | 1.59 | 1.59 | 0.11 | -0.18 | -0.16 | 2.88 | 2.52 | 2.41 | -0.14 | 0.07 | 0.08 | 1.504 | 0.866 | 105.31 | 14.4 |
| 12.1 | 1.19 | 1.53 | 1.43 | 0.07 | -0.06 | -0.09 | 2.66 | 2.52 | 2.42 | -0.18 | -0.20 | -0.07 | 1.462 | 0.867 | 106.28 | 14.2 |
| 12.2 | 1.36 | 1.39 | 1.62 | 0.11 | -0.08 | -0.16 | 2.69 | 2.56 | 2.53 | -0.02 | 0.03 | -0.09 | 1.488 | 0.871 | 107.69 | 14.4 |
| 12.3 | 1.19 | 1.28 | 1.49 | 0.00 | -0.03 | -0.05 | 2.62 | 2.65 | 2.33 | 0.11 | 0.00 | -0.01 | 1.445 | 0.877 | 109.32 | 14.4 |
| 12.4 | 1.36 | 1.34 | 1.64 | -0.03 | -0.06 | -0.15 | 2.63 | 2.31 | 2.45 | -0.06 | 0.08 | -0.13 | 1.467 | 0.839 | 105.48 | 13.6 |
| 12.5 | 1.43 | 1.35 | 1.60 | 0.09 | -0.13 | -0.15 | 2.66 | 2.62 | 2.58 | -0.20 | -0.08 | -0.05 | 1.493 | 0.878 | 111.26 | 14.6 |
| 12.6 | 1.27 | 1.24 | 1.49 | 0.11 | -0.18 | -0.15 | 2.71 | 2.66 | 2.74 | -0.06 | -0.14 | -0.13 | 1.475 | 0.917 | 117.10 | 15.4 |
| 12.7 | 1.22 | 1.07 | 1.21 | 0.10 | 0.04 | -0.08 | 2.76 | 2.41 | 2.56 | 0.09 | -0.11 | -0.18 | 1.413 | 0.912 | 117.41 | 15.1 |
| 12.8 | 1.33 | 1.36 | 1.39 | 0.07 | -0.07 | -0.02 | 2.75 | 2.34 | 2.65 | -0.02 | 0.00 | -0.17 | 1.463 | 0.881 | 114.33 | 14.5 |
| 12.9 | 1.15 | 1.29 | 1.29 | 0.07 | -0.07 | 0.00 | 2.62 | 2.51 | 2.49 | 0.03 | 0.07 | -0.17 | 1.427 | 0.890 | 116.36 | 14.6 |
| 13.0 | 1.00 | 1.15 | 1.08 | 0.05 | -0.17 | 0.01 | 2.44 | 2.22 | 2.45 | -0.08 | 0.07 | -0.15 | 1.356 | 0.873 | 115.04 | 14.1 |
| 13.1 | 1.17 | 1.47 | 1.41 | 0.23 | -0.03 | 0.11 | 2.24 | 2.17 | 2.15 | -0.07 | -0.01 | -0.14 | 1.400 | 0.781 | 103.71 | 12.2 |
| 13.2 | 1.25 | 1.38 | 1.29 | 0.22 | -0.10 | 0.15 | 2.73 | 2.39 | 2.57 | 0.00 | -0.03 | -0.01 | 1.446 | 0.887 | 118.61 | 14.6 |
| 13.3 | 1.08 | 1.30 | 1.15 | 0.17 | -0.03 | -0.01 | 2.47 | 2.40 | 2.41 | 0.04 | -0.01 | 0.07 | 1.391 | 0.872 | 117.52 | 14.1 |
| 13.4 | 1.42 | 1.23 | 1.23 | 0.18 | -0.17 | 0.12 | 2.44 | 2.55 | 2.31 | 0.11 | -0.01 | 0.01 | 1.424 | 0.855 | 116.18 | 13.9 |
| 13.5 | 1.51 | 1.21 | 1.62 | 0.29 | -0.35 | 0.06 | 2.71 | 2.31 | 2.56 | 0.13 | -0.17 | -0.06 | 1.477 | 0.856 | 117.09 | 14.2 |
| 13.6 | 1.11 | 1.28 | 1.23 | 0.14 | 0.05 | 0.06 | 2.52 | 2.47 | 2.53 | 0.12 | -0.24 | 0.17 | 1.413 | 0.888 | 122.43 | 14.5 |
| 13.7 | 1.01 | 1.25 | 1.24 | 0.10 | 0.06 | -0.03 | 2.73 | 2.33 | 2.53 | 0.24 | -0.12 | -0.01 | 1.406 | 0.900 | 125.02 | 14.8 |
| 13.8 | 1.28 | 1.43 | 1.49 | 0.06 | -0.01 | 0.09 | 2.91 | 2.39 | 2.44 | 0.35 | -0.17 | 0.02 | 1.473 | 0.876 | 122.50 | 14.3 |
| 13.9 | 1.12 | 1.38 | 1.30 | 0.09 | 0.00 | -0.17 | 2.98 | 2.73 | 2.97 | 0.23 | -0.16 | 0.09 | 1.487 | 0.972 | 137.00 | 16.6 |
| 14.0 | 0.47 | 1.09 | 0.91 | -0.07 | 0.16 | -0.04 | 2.68 | 2.82 | 3.11 | 0.22 | -0.21 | -0.11 | 1.380 | 1.039 | 147.50 | 18.2 |
| 14.5 | 0.76 | 1.02 | 0.75 | -0.24 | 0.15 | -0.18 | 2.77 | 2.67 | 2.48 | 0.19 | 0.02 | -0.03 | 1.344 | 0.982 | 144.31 | 16.9 |
| 15.0 | 0.09 | 0.45 | 0.55 | -0.01 | -0.08 | -0.04 | 2.47 | 2.50 | 2.55 | -0.09 | 0.04 | -0.07 | 1.203 | 1.041 | 158.22 | 19.0 |
| 15.5 | 0.13 | 0.38 | 0.14 | 0.05 | -0.10 | 0.10 | 2.26 | 2.51 | 2.56 | -0.04 | -0.05 | 0.04 | 1.156 | 1.056 | 165.98 | 19.9 |
| 16.0 | -0.06 | -0.04 | -0.15 | -0.12 | 0.02 | 0.07 | 2.17 | 2.43 | 2.36 | 0.12 | -0.09 | -0.04 | 1.057 | 1.096 | 177.67 | 22.1 |
| 16.5 | -0.17 | -0.51 | -0.42 | -0.02 | 0.07 | 0.25 | 2.06 | 2.21 | 2.13 | 0.01 | -0.09 | 0.09 | 0.948 | 1.126 | 188.24 | 25.3 |
| 17.0 | -0.40 | -0.48 | -0.42 | -0.08 | 0.04 | -0.02 | 1.75 | 1.71 | 1.77 | -0.08 | -0.03 | 0.12 | 0.825 | 1.057 | 182.04 | 25.9 |
| 17.5 | -0.42 | -0.46 | -0.49 | 0.05 | 0.04 | -0.07 | 1.42 | 1.30 | 1.37 | -0.04 | 0.07 | 0.01 | 0.699 | 0.973 | 172.58 | 27.1 |
| 18.0 | -0.34 | -0.34 | -0.36 | 0.03 | 0.00 | -0.02 | 1.22 | 1.28 | 1.23 | -0.03 | 0.03 | -0.05 | 0.688 | 0.905 | 165.06 | 25.0 |
| 18.5 | -0.29 | -0.29 | -0.25 | 0.03 | 0.00 | -0.03 | 1.10 | 1.05 | 1.08 | 0.03 | -0.01 | -0.02 | 0.646 | 0.833 | 156.10 | 24.1 |
| 19.0 | -0.16 | -0.22 | -0.24 | 0.00 | -0.03 | 0.02 | 0.95 | 1.00 | 0.97 | -0.01 | -0.01 | 0.01 | 0.629 | 0.776 | 149.49 | 22.8 |
| 19.5 | -0.26 | -0.27 | -0.18 | -0.01 | -0.04 | -0.01 | 0.90 | 0.87 | 0.88 | 0.02 | -0.03 | -0.03 | 0.582 | 0.757 | 149.64 | 24.4 |
| 20.0 | -0.23 | -0.21 | -0.20 | -0.02 | 0.00 | 0.00 | 0.76 | 0.76 | 0.76 | 0.05 | -0.02 | 0.02 | 0.537 | 0.707 | 143.23 | 25.0 |
| 20.5 | -0.21 | -0.16 | -0.16 | -0.03 | 0.01 | 0.00 | 0.63 | 0.63 | 0.66 | -0.02 | -0.03 | 0.00 | 0.493 | 0.648 | 134.58 | 25.6 |
| 21.0 | -0.14 | -0.09 | -0.12 | -0.02 | 0.02 | -0.02 | 0.52 | 0.51 | 0.53 | -0.02 | -0.02 | -0.02 | 0.456 | 0.569 | 121.12 | 25.4 |
| 21.5 | -0.02 | -0.04 | -0.05 | 0.00 | 0.01 | 0.01 | 0.43 | 0.45 | 0.42 | 0.01 | 0.00 | -0.02 | 0.446 | 0.486 | 105.96 | 23.4 |
| 22.0 | 0.04 | 0.04 | 0.03 | 0.02 | 0.00 | 0.01 | 0.36 | 0.41 | 0.38 | 0.00 | -0.01 | -0.02 | 0.463 | 0.418 | 93.16 | 20.0 |

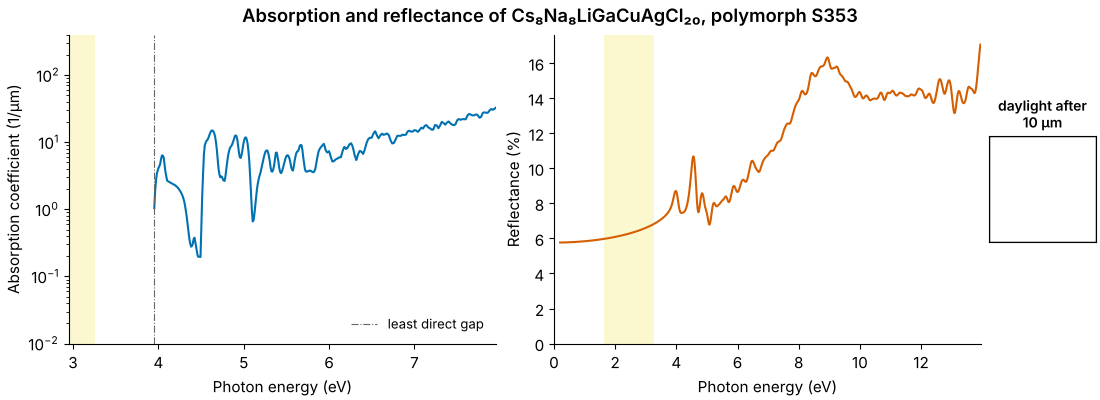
The absorption coefficient of the mean permittivity (left), and the reflectance face on as a mean over polarisations, smoothed by 0.05 eV (middle), moved up by 0.91 eV to HSE06's gap. Yellow marks the visible range. The square is the colour of daylight after 10 µm of the crystal, with no loss to reflection.

Daylight that has passed 10 µm of the crystal has the CIELAB coordinates L* 100, a* 0, b* 0, which is colourless. With no shift it has L* 100, a* 0, b* 1, which is colourless. Daylight and the eye are the CIE's standards, D65 and the observer of 1931. Excitons, which are left out, absorb below the gap, and so could colour it.

These are the most prominent peaks of the mean ε₂ between bands below 14 eV, after smoothing by 0.1 eV. The shares are those of the transitions within 0.25 eV of each, by the shells on which they start and end.

| Energy (eV) | ε₂ | Largest shares |
| --- | --- | --- |
| 4.64 | 0.62 | Cu d → Ga s 15% and Cu d → Cl p 13% |
| 9.00 | 2.97 | Cl p → Cs d 36% and Cl p → Cl p 10% |


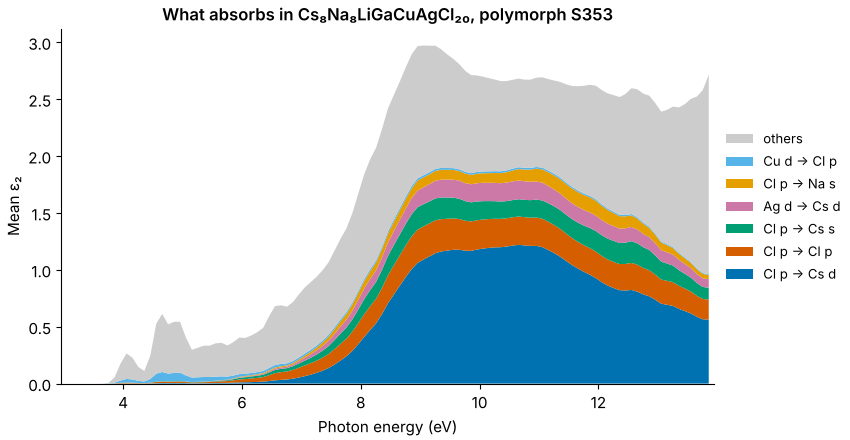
The mean ε₂, moved up by 0.91 eV to HSE06's gap, smoothed by 0.1 eV and split by the shells on which its transitions start and end. The shares are those at the coarser mesh's points, by the states' weights in the atoms' spheres.

#### Energy loss and films

A fast electron loses energy in proportion to −Im(1/ε), which peaks at a plasmon, where ε₁ passes through zero. A peak at which ε₁ stays far from zero comes from transitions between bands, and the main plasmon can lie above the range shown. Local fields, which are left out, move such peaks, and transitions above 30 eV count here only by their static part. The curve is highest near the end of its range, and isn't reliable there, since local fields can damp such a rise strongly and the calculated bands are running out.

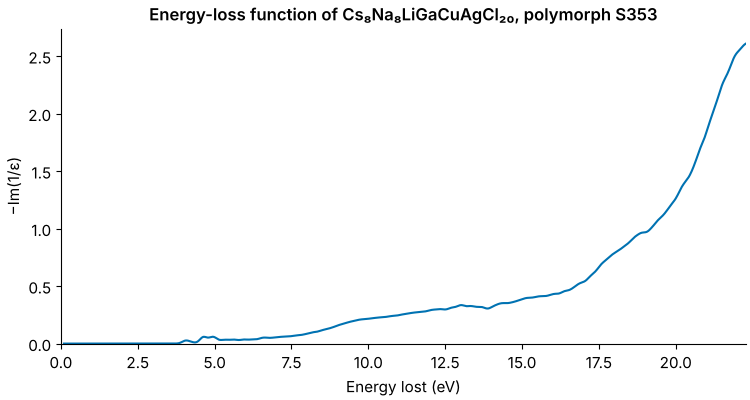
The loss function of the mean permittivity, as fast electrons would see it at small angles, moved up by 0.91 eV to HSE06's gap, smoothed by 0.1 eV.

A free-standing film of thickness d passes the share |(1 − r²) e^(iδ) / (1 − r² e^(2iδ))|² of the light, with r = (√ε − 1)/(√ε + 1) and δ = 2π √ε d/λ. The table gives it in %, for the mean permittivity.

| Wavelength (nm) | 50 nm | 200 nm | 1000 nm |
| --- | --- | --- | --- |
| 193 | 61.0 | 15.8 | 0.0 |
| 248 | 52.2 | 11.7 | 0.0 |
| 355 | 75.4 | 99.0 | 83.4 |
| 405 | 77.8 | 81.8 | 79.6 |
| 486 | 81.7 | 80.2 | 96.3 |
| 589 | 85.7 | 96.0 | 81.0 |
| 656 | 87.8 | 100.0 | 99.6 |
| 1064 | 94.6 | 81.2 | 98.3 |
| 1550 | 97.3 | 80.2 | 97.1 |
| 2500 | 98.9 | 87.8 | 85.1 |

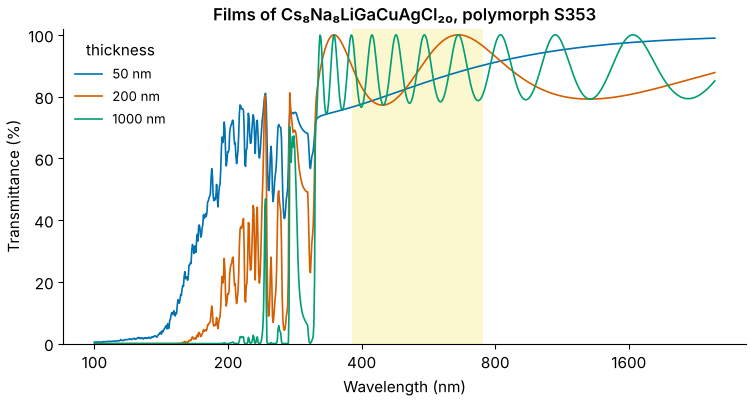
The transmittance of free-standing films of fine grains, with their interference fringes, moved up by 0.91 eV to HSE06's gap. Yellow marks the visible range.

#### Refractive index

Under the gap the principal indices are the roots of the tensor's eigenvalues, and the birefringence is the greatest less the least. The lattice's part, which lowers the index in the infrared, is left out.

| Wavelength (nm) | Least | Middle | Greatest | Mean | Birefringence |
| --- | --- | --- | --- | --- | --- |
| 355 | 1.708 | 1.716 | 1.750 | 1.724 | 0.042 |
| 405 | 1.684 | 1.689 | 1.712 | 1.695 | 0.028 |
| 486 | 1.663 | 1.668 | 1.685 | 1.672 | 0.022 |
| 589 | 1.649 | 1.655 | 1.669 | 1.658 | 0.020 |
| 656 | 1.644 | 1.650 | 1.663 | 1.652 | 0.019 |
| 1064 | 1.632 | 1.638 | 1.648 | 1.639 | 0.017 |
| 1550 | 1.628 | 1.634 | 1.644 | 1.635 | 0.016 |
| 2500 | 1.626 | 1.632 | 1.642 | 1.633 | 0.016 |
| 5000 | 1.625 | 1.631 | 1.641 | 1.632 | 0.016 |

The Abbe number is (n₅₈₉ − 1)/(n₄₈₆ − n₆₅₆) = 0.6577/0.01960 = 34. Infrared phonons and excitons, which are missing, would both lower it.

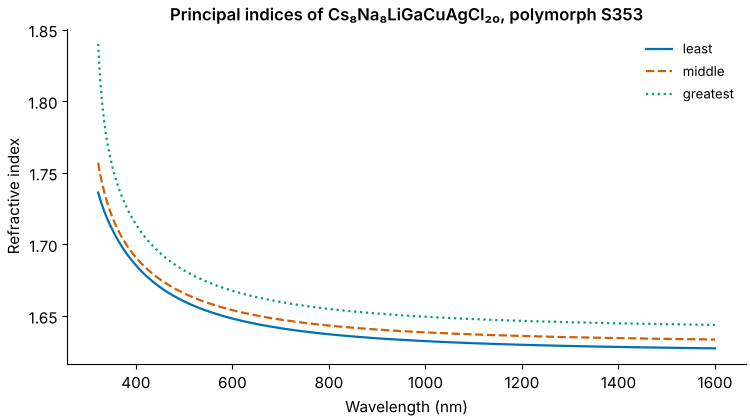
The three principal refractive indices where the crystal doesn't absorb by direct transitions, moved up by 0.91 eV to HSE06's gap. The lattice's part is left out.

Up to 2.96 eV the mean permittivity fits Sellmeier's form n² = 1.9415 + 0.7212 λ²/(λ² − 0.03676), with λ in µm, and misses by 1.7e-04 as a root mean square. From it come the group index, n − λ dn/dλ, and the dispersion of the group velocity, λ³/(2πc²) d²n/dλ². The lattice's part, which turns the dispersion negative in the infrared, is left out.

| Wavelength (nm) | Index | Group index | Dispersion (fs²/mm) |
| --- | --- | --- | --- |
| 486 | 1.672 | 1.766 | 298 |
| 589 | 1.658 | 1.715 | 207 |
| 656 | 1.652 | 1.697 | 173 |
| 1064 | 1.639 | 1.654 | 90 |
| 1550 | 1.635 | 1.642 | 58 |
| 2500 | 1.633 | 1.636 | 35 |

#### Excitons

The gap is indirect, so this is the exciton between the two band edges, and not the one that light makes directly. The band structure's run gave the edges' curvatures along x, y and z, as inverse masses in units of the free electron's: 0.021, 0.157, 0.052 for holes and 0.682, 0.924, 0.231 for electrons. Their means are 0.077 and 0.612, so the reduced mass is μ = 1/(0.077 + 0.612) = 1.451. With the electronic permittivity ε = 2.66, the hydrogen model binds an exciton by 13.606 eV × μ/ε² = 2786 meV, at a radius of 0.529 Å × ε/μ = 1.0 Å. That radius is under 8 Å, the least at which the model is trusted here, so the number only says that the exciton is tightly bound.

#### As a solar absorber

A film of thickness d with a mirror behind it absorbs the share 1 − exp(−2αd) of each energy in the standard spectrum AM1.5G (ASTM G173, 1000 W/m²), which gives its short-circuit current J. Its dark current is taken as the emission of a perfect absorber with its gap of 3.9477 eV, without spin–orbit coupling, at 300 K: J₀ = 2πq (kT)³ (x² + 2x + 2) exp(−x)/(h³c²) = 3.10e-60 mA/cm², with q the electron's charge and x the gap over kT. So a weak edge lowers the current, and isn't allowed to raise the open-circuit voltage, V = kT ln(J/J₀ + 1)/q. The efficiency is the greatest power on the diode's curve, J × V × the fill factor, over the sunlight's. All the sunlight above the gap would give 0.0 mA/cm² and 0.0%, which is Shockley and Queisser's limit. Defects, reflection and transport are left out.

| Thickness (nm) | J (mA/cm²) | Share of the light above the gap (%) | V (V) | Fill factor | Efficiency (%) |
| --- | --- | --- | --- | --- | --- |
| 50 | 0.00 | 26 | 3.398 | 0.956 | 0.0 |
| 100 | 0.01 | 44 | 3.411 | 0.956 | 0.0 |
| 200 | 0.01 | 65 | 3.421 | 0.956 | 0.0 |
| 500 | 0.01 | 86 | 3.428 | 0.956 | 0.0 |
| 1000 | 0.01 | 92 | 3.430 | 0.956 | 0.0 |
| 2000 | 0.01 | 93 | 3.430 | 0.956 | 0.0 |
| 5000 | 0.01 | 93 | 3.430 | 0.956 | 0.0 |

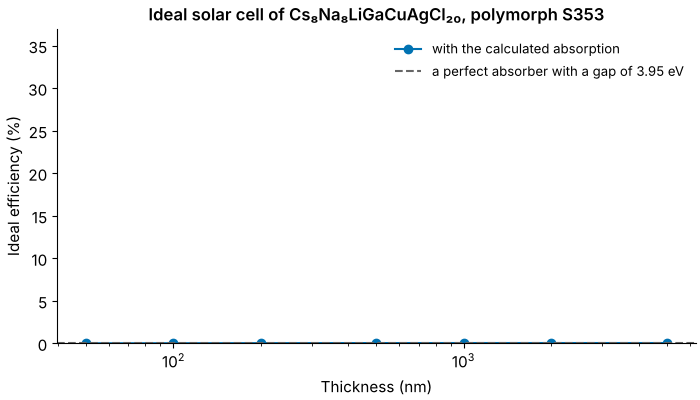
An ideal solar cell's efficiency against the film's thickness, with two passes of the light and a perfect absorber's dark current.

#### Error bars

Each value was found again from the coarser mesh's spectrum, and with the gap raised by its own error bar. Its error bar is the root of the sum of the two changes' squares. That covers the sampling of the Brillouin zone alone, and not along a₃, where both meshes have the same count. The last column has each value with r²SCAN+rVV10's own gap, and so shows how much it hangs on the functional. Neither covers excitons, local fields or the lattice's motion.

|  | Finer mesh | Coarser mesh | Gap raised by its error bar | ± | With no shift |
| --- | --- | --- | --- | --- | --- |
| Mean electronic permittivity after the shift | 2.663 | 2.659 | 2.648 | 0.015 | 2.823 |
| Least principal permittivity | 2.638 | 2.636 | 2.624 | 0.015 | 2.794 |
| Greatest principal permittivity | 2.691 | 2.688 | 2.675 | 0.016 | 2.859 |
| Mean index at 589 nm | 1.6577 | 1.6568 | 1.6522 | 0.0056 | 1.7205 |
| Birefringence at 589 nm without local fields | 0.0195 | 0.0200 | 0.0190 | 0.0007 | 0.0280 |
| Abbe number | 33.6 | 33.1 | 34.8 | 1.4 | 20.0 |
| Energy at which absorption first reaches 1 per µm (eV) | 3.952 | 3.952 | 4.049 | 0.096 | 3.051 |
| Absorption 0.5 eV above the least direct gap (1/µm) | 0.23 | 0.28 | 0.22 | 0.05 | 0.16 |
| Absorption 1 eV above the least direct gap (1/µm) | 6.19 | 7.56 | 5.87 | 1.41 | 4.31 |
| Ideal solar efficiency of a 500 nm film (%) | 0.04 | 0.04 | 0.00 | 0.04 | 3.12 |
| Ideal solar efficiency of a 2 µm film (%) | 0.04 | 0.04 | 0.00 | 0.04 | 3.80 |
| Solar limit of a perfect absorber with the same gap (%) | 0.05 | 0.05 | 0.01 | 0.04 | 4.14 |
| Reflectance at 589 nm (%) | 6.12 | 6.11 | 6.05 | 0.08 | 7.01 |

The error bar of HSE06's gaps is the 0.0950 eV between its two meshes, and covers the mesh alone.

#### Limits

The shift rests on HSE06. Another hybrid can give another gap, which the error bars don't cover.

The exciton's radius is too small for the hydrogen model, so its binding is only a rough size.

Local fields differ between the axes, so they can change the birefringence by far more than its error bar here. A self-consistent response to a field includes them, and this spectrum doesn't.

The search for the band edges of S353 (P1) left out the spectrum's 2×2×2 mesh, which has a higher valence top and a lower conduction bottom. These are VASP's levels there in r²SCAN+rVV10.

```
 k-point     7 :       0.0000    0.5000    0.5000
  band No.  band energies     occupation
    156       1.0175      2.00000
    157       1.4105      2.00000
    158       4.3788      0.00000
    159       5.1510      0.00000
 k-point     3 :       0.0000    0.5000    0.0000
  band No.  band energies     occupation
    156       1.0175      2.00000
    157       1.4063      2.00000
    158       4.3673      0.00000
    159       5.1994      0.00000
```

With them the gap is 4.3673 − 1.4105 = 2.957 eV and not 3.041, so HSE06's gap or the shift may be off by about as much.



Further known sources of error: the limited number of empty bands.

## Carrier masses of Cs8Na8LiGaCuAgCl20 (S353)

The bands are VASP's, in r²SCAN, with a Hubbard U where the polymorph has one.

The values are those of state S353, which stands for the polymorph.

### The bands

The cell, in Å, is the one relaxed in r²SCAN+rVV10, with 40 atoms. Tensors below are in its Cartesian frame, directions in square brackets are the nearest short multiples of its vectors, within 8°, and k-points are fractions of its reciprocal vectors.

```
    9.1612    -0.0107     0.0264
    0.0833    10.0509     0.0342
    3.0171     3.0809    12.9741
```

The density was found in r²SCAN without spin–orbit coupling, in VASP, with plane waves to 500 eV on a 3×3×2 mesh. rVV10, which serves the forces, is left out.

VASP printed these iterations, with the energy, its change and the residuals:

```
       N       E                     dE             d eps       ncg     rms          rms(c)
DAV:   1    -0.485439823077E+03   -0.48544E+03   -0.95931E+00  5112   0.142E+01    0.695E+00
DAV:   2    -0.485288482844E+03    0.15134E+00   -0.31440E+00  5168   0.153E+01    0.473E+00
DAV:   3    -0.485248638650E+03    0.39844E-01   -0.89082E-01  6592   0.432E+00    0.304E+00
DAV:   4    -0.485244173111E+03    0.44655E-02   -0.92129E-02  6148   0.117E+00    0.189E+00
DAV:   5    -0.485243893261E+03    0.27985E-03   -0.34949E-02  6592   0.815E-01    0.137E+00
DAV:   6    -0.485242894340E+03    0.99892E-03   -0.16544E-02  6240   0.484E-01    0.483E-01
DAV:   7    -0.485241346751E+03    0.15476E-02   -0.75106E-03  6064   0.505E-01    0.152E-01
DAV:   8    -0.485241524232E+03   -0.17748E-03   -0.24827E-03  5340   0.161E-01    0.212E-01
DAV:   9    -0.485241333736E+03    0.19050E-03   -0.39012E-04  4408   0.715E-02    0.462E-02
DAV:  10    -0.485241399617E+03   -0.65880E-04   -0.86777E-05  3296   0.394E-02    0.772E-02
DAV:  11    -0.485241363451E+03    0.36166E-04   -0.31825E-05  3280   0.307E-02    0.185E-02
DAV:  12    -0.485241361231E+03    0.22195E-05   -0.22232E-05  3280   0.234E-02
   1 F= -.48524136E+03 E0= -.48524136E+03  d E =-.462700E-15
```

Transport needs the bands' slopes within a few kT of each edge, which a uniform mesh smooths over where a valley is narrow. So the levels were found on a 6×4×4 mesh, and its spacing was then halved, up to three times, wherever a band bends sharply near an edge. That gave 184 distinct k-points, 52 of them on the uniform mesh. 5 valence and 5 conduction bands come within 1.2 eV of the edges, and BoltzTraP2 fitted each by a Fourier series that reaches 99 Å in real space. The density, the levels and the fit took 9338 s on 16 CPUs (AMD EPYC).

These are the levels in eV that VASP returned at the 160 k-points that come nearest to either edge, with the nearest first. V1 is the highest valence level and C1 the lowest conduction level.

| k | V3 | V2 | V1 | C1 | C2 | C3 |
| --- | --- | --- | --- | --- | --- | --- |
| (0, 0.5, 0) | 0.8130 | 1.0487 | 1.4340 | 4.4364 | 5.2614 | 5.5457 |
| (0, 0.5, 0.5) | 0.8133 | 1.0487 | 1.4380 | 4.4459 | 5.2196 | 5.4941 |
| (0.083, 0.5, 0.5) | 0.8130 | 1.0493 | 1.4376 | 4.4518 | 5.2120 | 5.4909 |
| (0.083, 0.5, −0.375) | 0.8129 | 1.0492 | 1.4376 | 4.4514 | 5.2100 | 5.4999 |
| (0, 0.5, 0.375) | 0.8132 | 1.0487 | 1.4374 | 4.4446 | 5.2252 | 5.4986 |
| (0.167, 0.5, −0.375) | 0.8120 | 1.0508 | 1.4371 | 4.4687 | 5.1827 | 5.4996 |
| (0, 0.5, 0.125) | 0.8130 | 1.0487 | 1.4345 | 4.4379 | 5.2548 | 5.5332 |
| (0.167, 0.5, 0.5) | 0.8122 | 1.0509 | 1.4366 | 4.4683 | 5.1901 | 5.4884 |
| (0.083, 0.5, 0.375) | 0.8130 | 1.0493 | 1.4366 | 4.4499 | 5.2232 | 5.4920 |
| (0.167, 0.5, −0.25) | 0.8118 | 1.0507 | 1.4365 | 4.4674 | 5.1834 | 5.5191 |
| (0.083, 0.5, −0.25) | 0.8128 | 1.0492 | 1.4365 | 4.4489 | 5.2179 | 5.5170 |
| (0, 0.5, 0.25) | 0.8131 | 1.0487 | 1.4360 | 4.4413 | 5.2394 | 5.5124 |
| (0.25, 0.5, −0.375) | 0.8109 | 1.0530 | 1.4360 | 4.4925 | 5.1506 | 5.5031 |
| (0.25, 0.5, −0.25) | 0.8107 | 1.0529 | 1.4359 | 4.4925 | 5.1465 | 5.5215 |
| (0.167, 0.5, 0.375) | 0.8122 | 1.0510 | 1.4355 | 4.4664 | 5.2020 | 5.4896 |
| (0.167, 0.5, −0.125) | 0.8117 | 1.0507 | 1.4353 | 4.4651 | 5.1920 | 5.5394 |
| (0.25, 0.5, 0.5) | 0.8111 | 1.0531 | 1.4353 | 4.4916 | 5.1595 | 5.4935 |
| (0.25, 0.5, −0.125) | 0.8105 | 1.0530 | 1.4352 | 4.4915 | 5.1494 | 5.5399 |
| (0.083, 0.5, 0.25) | 0.8129 | 1.0494 | 1.4351 | 4.4467 | 5.2381 | 5.5054 |
| (0.083, 0.5, −0.125) | 0.8127 | 1.0492 | 1.4350 | 4.4456 | 5.2320 | 5.5372 |
| (0.333, 0.5, −0.25) | 0.8095 | 1.0553 | 1.4349 | 4.5179 | 5.1156 | 5.5222 |
| (0.333, 0.5, −0.375) | 0.8098 | 1.0553 | 1.4346 | 4.5169 | 5.1219 | 5.5082 |
| (0.333, 0.5, −0.125) | 0.8093 | 1.0553 | 1.4346 | 4.5182 | 5.1142 | 5.5364 |
| (0.167, 0.5, 0.25) | 0.8121 | 1.0511 | 1.4342 | 4.4640 | 5.2115 | 5.5054 |
| (0.25, 0.5, 0.375) | 0.8111 | 1.0533 | 1.4342 | 4.4902 | 5.1682 | 5.4969 |
| (0.167, 0.5, 0) | 0.8117 | 1.0509 | 1.4341 | 4.4630 | 5.2039 | 5.5464 |
| (0.083, 0.5, 0.125) | 0.8128 | 1.0493 | 1.4341 | 4.4440 | 5.2473 | 5.5292 |
| (0.25, 0.5, 0) | 0.8105 | 1.0531 | 1.4341 | 4.4901 | 5.1577 | 5.5455 |
| (0.083, 0.5, 0) | 0.8127 | 1.0493 | 1.4340 | 4.4435 | 5.2445 | 5.5457 |
| (0.333, 0.5, 0) | 0.8093 | 1.0554 | 1.4339 | 4.5177 | 5.1185 | 5.5401 |
| (0.333, 0.5, 0.5) | 0.8100 | 1.0554 | 1.4339 | 4.5159 | 5.1297 | 5.5022 |
| (0.417, 0.5, −0.125) | 0.8085 | 1.0571 | 1.4338 | 4.5381 | 5.0922 | 5.5300 |
| (0.167, 0.5, 0.125) | 0.8119 | 1.0510 | 1.4337 | 4.4626 | 5.2123 | 5.5304 |
| (0.417, 0.5, −0.25) | 0.8087 | 1.0571 | 1.4337 | 4.5369 | 5.0964 | 5.5199 |
| (0.417, 0.5, 0) | 0.8084 | 1.0572 | 1.4336 | 4.5383 | 5.0929 | 5.5330 |
| (0.25, 0.5, 0.25) | 0.8109 | 1.0533 | 1.4335 | 4.4892 | 5.1713 | 5.5130 |
| (0.5, 0.5, 0) | 0.8081 | 1.0578 | 1.4334 | 4.5459 | 5.0840 | 5.5298 |
| (0.25, 0.5, 0.125) | 0.8107 | 1.0533 | 1.4334 | 4.4891 | 5.1668 | 5.5335 |
| (0.417, 0.5, −0.375) | 0.8091 | 1.0571 | 1.4333 | 4.5354 | 5.1033 | 5.5106 |
| (0.5, 0.5, 0.125) | 0.8082 | 1.0578 | 1.4333 | 4.5453 | 5.0864 | 5.5259 |
| (0.333, 0.5, 0.125) | 0.8095 | 1.0556 | 1.4332 | 4.5166 | 5.1261 | 5.5319 |
| (0.333, 0.5, 0.375) | 0.8100 | 1.0555 | 1.4332 | 4.5154 | 5.1341 | 5.5066 |
| (0.417, 0.5, 0.125) | 0.8085 | 1.0572 | 1.4331 | 4.5373 | 5.0980 | 5.5273 |
| (0.333, 0.5, 0.25) | 0.8097 | 1.0556 | 1.4329 | 4.5156 | 5.1326 | 5.5186 |
| (0.5, 0.5, 0.25) | 0.8085 | 1.0578 | 1.4329 | 4.5437 | 5.0924 | 5.5176 |
| (0.417, 0.5, 0.5) | 0.8092 | 1.0571 | 1.4328 | 4.5344 | 5.1088 | 5.5074 |
| (0.417, 0.5, 0.25) | 0.8089 | 1.0572 | 1.4326 | 4.5358 | 5.1048 | 5.5183 |
| (0.5, 0.5, 0.375) | 0.8088 | 1.0578 | 1.4326 | 4.5421 | 5.0986 | 5.5109 |
| (0.417, 0.5, 0.375) | 0.8091 | 1.0572 | 1.4325 | 4.5346 | 5.1094 | 5.5107 |
| (0.5, 0.5, 0.5) | 0.8089 | 1.0578 | 1.4324 | 4.5414 | 5.1013 | 5.5085 |
| (0, 0.375, 0.5) | 0.8102 | 1.0473 | 1.4294 | 4.4926 | 5.2053 | 5.4691 |
| (0.083, 0.375, 0.5) | 0.8097 | 1.0482 | 1.4294 | 4.4968 | 5.2089 | 5.4497 |
| (0.083, 0.375, −0.375) | 0.8096 | 1.0481 | 1.4293 | 4.4990 | 5.2076 | 5.4673 |
| (0.167, 0.375, −0.375) | 0.8086 | 1.0499 | 1.4291 | 4.5155 | 5.1863 | 5.4574 |
| (0, 0.375, −0.375) | 0.8101 | 1.0473 | 1.4288 | 4.4936 | 5.2137 | 5.4789 |
| (0, 0.375, 0.375) | 0.8102 | 1.0474 | 1.4287 | 4.4875 | 5.2099 | 5.4662 |
| (0.083, −0.375, 0.5) | 0.8101 | 1.0477 | 1.4287 | 4.5004 | 5.1901 | 5.4811 |
| (0.167, 0.375, 0.5) | 0.8087 | 1.0500 | 1.4287 | 4.5125 | 5.1944 | 5.4370 |
| (0.083, −0.375, −0.375) | 0.8100 | 1.0476 | 1.4286 | 4.4964 | 5.1860 | 5.4851 |
| (0.167, 0.375, −0.25) | 0.8083 | 1.0499 | 1.4286 | 4.5148 | 5.1856 | 5.4862 |
| (0.083, 0.375, 0.375) | 0.8097 | 1.0482 | 1.4283 | 4.4913 | 5.2203 | 5.4425 |
| (0.083, 0.375, −0.25) | 0.8094 | 1.0481 | 1.4283 | 4.4965 | 5.2166 | 5.4917 |
| (0.25, 0.375, −0.25) | 0.8070 | 1.0522 | 1.4282 | 4.5405 | 5.1476 | 5.4848 |
| (0.25, 0.375, −0.375) | 0.8073 | 1.0523 | 1.4281 | 4.5396 | 5.1539 | 5.4581 |
| (0.167, −0.375, −0.375) | 0.8092 | 1.0491 | 1.4279 | 4.5156 | 5.1575 | 5.4982 |
| (0.083, −0.375, 0.375) | 0.8101 | 1.0478 | 1.4276 | 4.5002 | 5.2057 | 5.4825 |
| (0.083, −0.375, −0.25) | 0.8099 | 1.0476 | 1.4275 | 4.4908 | 5.1944 | 5.4946 |
| (0.167, 0.375, 0.375) | 0.8087 | 1.0501 | 1.4275 | 4.5075 | 5.2055 | 5.4322 |
| (0.25, 0.375, −0.125) | 0.8068 | 1.0523 | 1.4275 | 4.5384 | 5.1472 | 5.5074 |
| (0.167, 0.375, −0.125) | 0.8082 | 1.0499 | 1.4274 | 4.5107 | 5.1922 | 5.5100 |
| (0.167, −0.375, 0.5) | 0.8093 | 1.0492 | 1.4274 | 4.5182 | 5.1678 | 5.4887 |
| (0.25, 0.375, 0.5) | 0.8075 | 1.0523 | 1.4274 | 4.5363 | 5.1628 | 5.4419 |
| (0, 0.375, −0.25) | 0.8100 | 1.0473 | 1.4273 | 4.4896 | 5.2318 | 5.4954 |
| (0.167, −0.375, −0.25) | 0.8090 | 1.0490 | 1.4273 | 4.5113 | 5.1582 | 5.5110 |
| (0, 0.375, 0.25) | 0.8101 | 1.0474 | 1.4272 | 4.4814 | 5.2254 | 5.4720 |
| (0.333, 0.375, −0.25) | 0.8059 | 1.0546 | 1.4270 | 4.5672 | 5.1134 | 5.4860 |
| (0.333, 0.375, −0.125) | 0.8056 | 1.0546 | 1.4269 | 4.5669 | 5.1085 | 5.5047 |
| (0.083, 0.375, 0.25) | 0.8096 | 1.0483 | 1.4268 | 4.4859 | 5.2360 | 5.4496 |
| (0.083, 0.375, −0.125) | 0.8093 | 1.0481 | 1.4268 | 4.4907 | 5.2315 | 5.5139 |
| (0.25, −0.375, −0.375) | 0.8081 | 1.0513 | 1.4268 | 4.5406 | 5.1300 | 5.5087 |
| (0.25, −0.375, −0.25) | 0.8078 | 1.0512 | 1.4268 | 4.5381 | 5.1250 | 5.5223 |
| (0.333, 0.375, −0.375) | 0.8062 | 1.0546 | 1.4267 | 4.5652 | 5.1215 | 5.4660 |
| (0.25, 0.375, 0) | 0.8068 | 1.0524 | 1.4265 | 4.5346 | 5.1527 | 5.5095 |
| (0.25, 0.375, 0.375) | 0.8075 | 1.0524 | 1.4265 | 4.5326 | 5.1688 | 5.4434 |
| (0.167, 0.375, 0) | 0.8082 | 1.0500 | 1.4263 | 4.5057 | 5.2028 | 5.5077 |
| (0.167, 0.375, 0.25) | 0.8086 | 1.0501 | 1.4263 | 4.5036 | 5.2129 | 5.4473 |
| (0.333, 0.375, 0) | 0.8056 | 1.0547 | 1.4263 | 4.5646 | 5.1094 | 5.5095 |
| (0.167, −0.375, 0.375) | 0.8094 | 1.0493 | 1.4261 | 4.5175 | 5.1846 | 5.4851 |
| (0.083, −0.375, 0.25) | 0.8099 | 1.0478 | 1.4260 | 4.4959 | 5.2254 | 5.4927 |
| (0.167, −0.375, −0.125) | 0.8089 | 1.0490 | 1.4260 | 4.5079 | 5.1694 | 5.5264 |
| (0.25, −0.375, 0.5) | 0.8082 | 1.0515 | 1.4260 | 4.5420 | 5.1426 | 5.4970 |
| (0.333, 0.375, 0.5) | 0.8063 | 1.0546 | 1.4260 | 4.5622 | 5.1282 | 5.4568 |
| (0.083, −0.375, −0.125) | 0.8098 | 1.0476 | 1.4259 | 4.4866 | 5.2119 | 5.5105 |
| (0.25, −0.375, −0.125) | 0.8077 | 1.0512 | 1.4259 | 4.5361 | 5.1300 | 5.5348 |
| (0.333, −0.375, −0.25) | 0.8066 | 1.0536 | 1.4259 | 4.5647 | 5.0993 | 5.5229 |
| (0, 0.375, −0.125) | 0.8099 | 1.0473 | 1.4258 | 4.4833 | 5.2497 | 5.5173 |
| (0.167, 0.375, 0.125) | 0.8083 | 1.0501 | 1.4258 | 4.5028 | 5.2115 | 5.4787 |
| (0.25, 0.375, 0.125) | 0.8070 | 1.0524 | 1.4258 | 4.5314 | 5.1613 | 5.4905 |
| (0.25, 0.375, 0.25) | 0.8073 | 1.0525 | 1.4258 | 4.5306 | 5.1681 | 5.4629 |
| (0.417, 0.375, −0.125) | 0.8049 | 1.0563 | 1.4258 | 4.5881 | 5.0847 | 5.5011 |
| (0, 0.375, 0.125) | 0.8100 | 1.0474 | 1.4257 | 4.4776 | 5.2444 | 5.4890 |
| (0.083, 0.375, 0) | 0.8093 | 1.0482 | 1.4257 | 4.4853 | 5.2440 | 5.5073 |
| (0.083, 0.375, 0.125) | 0.8094 | 1.0483 | 1.4257 | 4.4834 | 5.2463 | 5.4745 |
| (0.417, 0.375, 0) | 0.8048 | 1.0562 | 1.4257 | 4.5871 | 5.0817 | 5.5081 |
| (0.333, 0.375, 0.125) | 0.8057 | 1.0547 | 1.4256 | 4.5617 | 5.1156 | 5.4993 |
| (0.333, −0.375, −0.125) | 0.8063 | 1.0536 | 1.4256 | 4.5643 | 5.0991 | 5.5300 |
| (0.417, 0.375, −0.25) | 0.8051 | 1.0563 | 1.4256 | 4.5873 | 5.0923 | 5.4862 |
| (0.333, −0.375, −0.375) | 0.8068 | 1.0537 | 1.4255 | 4.5655 | 5.1076 | 5.5107 |
| (0.333, 0.375, 0.375) | 0.8063 | 1.0547 | 1.4254 | 4.5600 | 5.1291 | 5.4629 |
| (0.333, 0.375, 0.25) | 0.8060 | 1.0547 | 1.4253 | 4.5598 | 5.1237 | 5.4805 |
| (0.417, 0.375, 0.125) | 0.8049 | 1.0562 | 1.4253 | 4.5848 | 5.0849 | 5.5040 |
| (0.417, −0.375, −0.125) | 0.8053 | 1.0556 | 1.4252 | 4.5855 | 5.0791 | 5.5176 |
| (0, 0.375, 0) | 0.8099 | 1.0474 | 1.4251 | 4.4783 | 5.2552 | 5.5151 |
| (0.417, 0.375, −0.375) | 0.8055 | 1.0563 | 1.4251 | 4.5850 | 5.1002 | 5.4735 |
| (0.417, −0.375, −0.25) | 0.8055 | 1.0555 | 1.4251 | 4.5845 | 5.0831 | 5.5120 |
| (0.5, 0.375, 0) | 0.8046 | 1.0566 | 1.4251 | 4.5950 | 5.0732 | 5.5080 |
| (0.5, 0.375, 0.125) | 0.8048 | 1.0565 | 1.4251 | 4.5934 | 5.0731 | 5.5087 |
| (0.083, −0.375, 0) | 0.8097 | 1.0477 | 1.4248 | 4.4863 | 5.2298 | 5.5302 |
| (0.083, −0.375, 0.125) | 0.8098 | 1.0477 | 1.4248 | 4.4901 | 5.2362 | 5.5173 |
| (0.167, −0.375, 0.25) | 0.8092 | 1.0494 | 1.4248 | 4.5138 | 5.1984 | 5.4935 |
| (0.25, −0.375, 0.375) | 0.8082 | 1.0516 | 1.4248 | 4.5414 | 5.1561 | 5.4914 |
| (0.417, 0.375, 0.25) | 0.8052 | 1.0562 | 1.4248 | 4.5825 | 5.0927 | 5.4924 |
| (0.417, −0.375, 0) | 0.8052 | 1.0557 | 1.4248 | 4.5864 | 5.0830 | 5.5130 |
| (0.5, 0.375, −0.125) | 0.8048 | 1.0568 | 1.4248 | 4.5954 | 5.0796 | 5.4982 |
| (0.167, −0.375, 0) | 0.8089 | 1.0491 | 1.4247 | 4.5071 | 5.1863 | 5.5410 |
| (0.25, −0.375, 0) | 0.8077 | 1.0513 | 1.4247 | 4.5355 | 5.1427 | 5.5381 |
| (0.333, −0.375, 0) | 0.8063 | 1.0538 | 1.4247 | 4.5644 | 5.1072 | 5.5245 |
| (0.333, −0.375, 0.5) | 0.8070 | 1.0539 | 1.4247 | 4.5660 | 5.1195 | 5.4987 |
| (0.417, 0.375, 0.5) | 0.8056 | 1.0563 | 1.4247 | 4.5826 | 5.1038 | 5.4708 |
| (0.5, 0.375, 0.25) | 0.8050 | 1.0565 | 1.4247 | 4.5915 | 5.0796 | 5.5011 |
| (0.417, 0.375, 0.375) | 0.8055 | 1.0562 | 1.4246 | 4.5817 | 5.1006 | 5.4788 |
| (0.417, −0.375, −0.375) | 0.8058 | 1.0557 | 1.4246 | 4.5840 | 5.0927 | 5.5011 |
| (0.5, 0.375, −0.25) | 0.8051 | 1.0568 | 1.4243 | 4.5943 | 5.0887 | 5.4856 |
| (0.167, −0.375, 0.125) | 0.8090 | 1.0493 | 1.4242 | 4.5095 | 5.1991 | 5.5199 |
| (0.5, 0.375, 0.375) | 0.8053 | 1.0566 | 1.4242 | 4.5904 | 5.0890 | 5.4900 |
| (0.417, −0.375, 0.125) | 0.8054 | 1.0559 | 1.4241 | 4.5866 | 5.0924 | 5.4999 |
| (0.25, −0.375, 0.125) | 0.8078 | 1.0515 | 1.4239 | 4.5367 | 5.1563 | 5.5180 |
| (0.25, −0.375, 0.25) | 0.8081 | 1.0517 | 1.4239 | 4.5392 | 5.1622 | 5.4977 |
| (0.417, −0.375, 0.5) | 0.8060 | 1.0559 | 1.4239 | 4.5842 | 5.1024 | 5.4903 |
| (0.5, 0.375, 0.5) | 0.8055 | 1.0567 | 1.4239 | 4.5907 | 5.0956 | 5.4807 |
| (0.5, 0.375, −0.375) | 0.8054 | 1.0568 | 1.4239 | 4.5923 | 5.0954 | 5.4785 |
| (0.333, −0.375, 0.125) | 0.8065 | 1.0540 | 1.4238 | 4.5649 | 5.1192 | 5.5080 |
| (0.333, −0.375, 0.375) | 0.8070 | 1.0541 | 1.4238 | 4.5661 | 5.1281 | 5.4917 |
| (0.417, −0.375, 0.25) | 0.8057 | 1.0560 | 1.4236 | 4.5861 | 5.1020 | 5.4880 |
| (0.333, −0.375, 0.25) | 0.8068 | 1.0541 | 1.4235 | 4.5656 | 5.1280 | 5.4945 |
| (0.417, −0.375, 0.375) | 0.8059 | 1.0560 | 1.4235 | 4.5851 | 5.1063 | 5.4846 |
| (0, 0.25, 0.5) | 0.8028 | 1.0440 | 1.4098 | 4.6142 | 5.1722 | 5.4169 |
| (0.167, 0.25, −0.25) | 0.8006 | 1.0470 | 1.4095 | 4.6312 | 5.1815 | 5.4263 |
| (0.167, 0.25, 0.5) | 0.8010 | 1.0470 | 1.4094 | 4.6305 | 5.1902 | 5.3593 |
| (0.333, 0.25, −0.25) | 0.7977 | 1.0521 | 1.4082 | 4.6913 | 5.1051 | 5.4262 |
| (0.167, −0.25, 0.5) | 0.8018 | 1.0460 | 1.4078 | 4.6453 | 5.1333 | 5.4537 |
| (0.167, −0.25, −0.25) | 0.8015 | 1.0457 | 1.4077 | 4.6279 | 5.1187 | 5.4673 |
| (0.333, 0.25, 0) | 0.7974 | 1.0519 | 1.4076 | 4.6822 | 5.0977 | 5.4460 |
| (0, 0.25, −0.25) | 0.8025 | 1.0440 | 1.4075 | 4.6051 | 5.2150 | 5.4487 |
| (0, 0.25, 0.25) | 0.8026 | 1.0441 | 1.4074 | 4.5896 | 5.1906 | 5.3971 |
| (0.167, 0.25, 0) | 0.8003 | 1.0471 | 1.4069 | 4.6112 | 5.2009 | 5.4187 |
| (0.333, 0.25, 0.5) | 0.7981 | 1.0521 | 1.4069 | 4.6850 | 5.1238 | 5.3871 |
| (0.167, 0.25, 0.25) | 0.8007 | 1.0472 | 1.4068 | 4.6107 | 5.2133 | 5.3471 |
| (0.333, −0.25, −0.25) | 0.7986 | 1.0505 | 1.4067 | 4.6895 | 5.0745 | 5.4798 |
| (0.333, 0.25, 0.25) | 0.7978 | 1.0519 | 1.4063 | 4.6765 | 5.1150 | 5.4068 |

BoltzTraP2 returned 1.4379 eV for the valence band's top and 4.4367 eV for the conduction band's bottom. Their difference is a gap of 2.999 eV, against 3.041 eV in the run that relaxed the cell, which had rVV10 and other settings. A semilocal gap is too narrow, and a hybrid functional widens it by mixing in exact exchange. In separate runs in our DFT code, the dielectric-dependent hybrid of r²SCAN made this state's gap 2.818 eV wider than r²SCAN did, so for transport the two sides were moved that much further apart. That matters only for carriers that heat excites across it, and leaves the masses as they are.

A series can swing between its points, so 32 further k-points beside the edges were calculated and kept out of the fit:

| k | V1 calculated | V1 fitted | C1 calculated | C1 fitted |
| --- | --- | --- | --- | --- |
| (−0.007, −0.493, −0.018) | 1.4339 | 1.4340 | 4.4366 | 4.4366 |
| (0.019, 0.461, −0.013) | 1.4331 | 1.4331 | 4.4412 | 4.4412 |
| (−0.047, 0.476, 0.048) | 1.4338 | 1.4337 | 4.4406 | 4.4406 |
| (0.038, 0.398, 0.088) | 1.4282 | 1.4282 | 4.4651 | 4.4651 |
| (−0.007, −0.493, 0.232) | 1.4358 | 1.4358 | 4.4413 | 4.4413 |
| (0.019, 0.461, 0.237) | 1.4347 | 1.4347 | 4.4441 | 4.4441 |
| (−0.047, 0.476, 0.298) | 1.4365 | 1.4365 | 4.4465 | 4.4464 |
| (0.038, 0.398, 0.338) | 1.4309 | 1.4309 | 4.4719 | 4.4719 |
| (−0.007, −0.493, 0.482) | 1.4380 | 1.4380 | 4.4461 | 4.4461 |
| (0.019, 0.461, 0.487) | 1.4371 | 1.4371 | 4.4507 | 4.4507 |
| (−0.047, 0.476, −0.452) | 1.4373 | 1.4373 | 4.4497 | 4.4496 |
| (0.038, 0.398, −0.412) | 1.4320 | 1.4320 | 4.4794 | 4.4794 |
| (0.159, −0.493, −0.018) | 1.4342 | 1.4341 | 4.4613 | 4.4613 |
| (0.185, 0.461, −0.013) | 1.4336 | 1.4336 | 4.4733 | 4.4733 |
| (0.12, 0.476, 0.048) | 1.4337 | 1.4337 | 4.4518 | 4.4518 |
| (0.205, 0.398, 0.088) | 1.4285 | 1.4285 | 4.5021 | 4.5020 |
| (0.159, −0.493, 0.232) | 1.4341 | 1.4341 | 4.4623 | 4.4622 |
| (0.185, 0.461, 0.237) | 1.4333 | 1.4333 | 4.4722 | 4.4722 |
| (0.12, 0.476, 0.298) | 1.4350 | 1.4350 | 4.4548 | 4.4549 |
| (0.205, 0.398, 0.338) | 1.4293 | 1.4293 | 4.5032 | 4.5032 |
| (0.159, −0.493, 0.482) | 1.4365 | 1.4365 | 4.4667 | 4.4666 |
| (0.185, 0.461, 0.487) | 1.4356 | 1.4356 | 4.4768 | 4.4770 |
| (0.12, 0.476, −0.452) | 1.4372 | 1.4372 | 4.4597 | 4.4598 |
| (0.205, 0.398, −0.412) | 1.4313 | 1.4312 | 4.5101 | 4.5103 |
| (0.159, −0.493, −0.268) | 1.4366 | 1.4366 | 4.4658 | 4.4658 |
| (0.185, 0.461, −0.263) | 1.4359 | 1.4358 | 4.4781 | 4.4783 |
| (0.12, 0.476, −0.202) | 1.4359 | 1.4358 | 4.4569 | 4.4570 |
| (0.205, 0.398, −0.162) | 1.4305 | 1.4304 | 4.5091 | 4.5092 |
| (0.326, −0.493, −0.268) | 1.4349 | 1.4349 | 4.5159 | 4.5158 |
| (0.352, 0.461, −0.263) | 1.4339 | 1.4339 | 4.5282 | 4.5284 |
| (0.286, 0.476, −0.202) | 1.4352 | 1.4352 | 4.5060 | 4.5061 |
| (0.371, 0.398, −0.162) | 1.4290 | 1.4290 | 4.5622 | 4.5622 |

Over all the bands, weighted by how near each level is to its edge, the root mean square miss is 0.1 meV. The series doesn't overshoot the calculated edges.

### Valleys and band edges

A valley is a minimum of a band's distance from the gap. Minima with a barrier of under 15 meV between them count as one valley, which is placed at a point of symmetry if it holds one, and its depth is that of its lowest point. These lie within 0.3 eV of their edge. Copies are those that symmetry makes, less any that are joined in that way, and more copies or bands hold more carriers at the same energy.

| Carriers | k | Depth (eV) | Copies | Bands |
| --- | --- | --- | --- | --- |
| holes | (0, 0.5, 0.5) | 0.000 | 1 | 1 |
| electrons | (0, 0.5, 0) | 0.000 | 1 | 1 |

The highest valence band is 0.06 eV wide among the calculated points, and the lowest conduction band 0.51 eV.

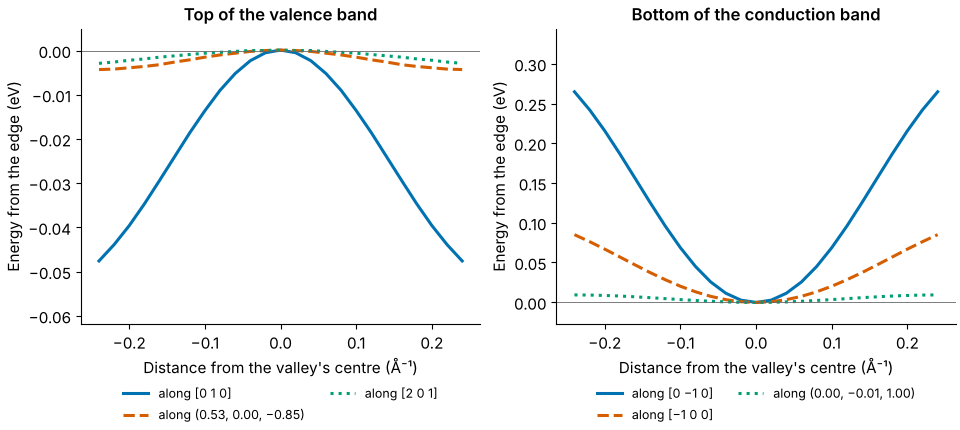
The interpolated bands of Cs8Na8LiGaCuAgCl20 (S353) near each edge, in r²SCAN, along the three principal axes of that side's conductivity. Thick lines are the band at the edge, and thin ones any of the next three that come into view. The two panels have their own scales.

The band at the holes' edge, in eV from that edge, through k = (0, 0.5, 0.5):

| Distance (Å⁻¹) | Along [0 1 0] | Along (0.53, 0.00, −0.85) | Along [2 0 1] |
| --- | --- | --- | --- |
| −0.24 | −0.0476 | −0.0043 | −0.0029 |
| −0.22 | −0.0439 | −0.0042 | −0.0026 |
| −0.20 | −0.0396 | −0.0039 | −0.0022 |
| −0.18 | −0.0347 | −0.0036 | −0.0019 |
| −0.16 | −0.0294 | −0.0032 | −0.0015 |
| −0.14 | −0.0240 | −0.0026 | −0.0012 |
| −0.12 | −0.0186 | −0.0021 | −0.0009 |
| −0.10 | −0.0136 | −0.0015 | −0.0006 |
| −0.08 | −0.0090 | −0.0010 | −0.0004 |
| −0.06 | −0.0052 | −0.0006 | −0.0002 |
| −0.04 | −0.0023 | −0.0002 | 0.0000 |
| −0.02 | −0.0005 | 0.0000 | 0.0000 |
| 0.00 | 0.0001 | 0.0001 | 0.0001 |
| 0.02 | −0.0005 | 0.0000 | 0.0000 |
| 0.04 | −0.0023 | −0.0002 | 0.0000 |
| 0.06 | −0.0052 | −0.0006 | −0.0002 |
| 0.08 | −0.0090 | −0.0010 | −0.0004 |
| 0.10 | −0.0136 | −0.0015 | −0.0006 |
| 0.12 | −0.0186 | −0.0021 | −0.0009 |
| 0.14 | −0.0240 | −0.0026 | −0.0012 |
| 0.16 | −0.0294 | −0.0032 | −0.0015 |
| 0.18 | −0.0347 | −0.0036 | −0.0019 |
| 0.20 | −0.0396 | −0.0039 | −0.0022 |
| 0.22 | −0.0439 | −0.0042 | −0.0026 |
| 0.24 | −0.0476 | −0.0043 | −0.0029 |

Its rise is its mean move away from the gap at ±0.04 Å⁻¹, and a parabola has m/mₑ = 3.81 eV Å² × k² over that rise. These masses are the fitted series' at this one point, and the next section's average over all the warm carriers.

| Along | Rise (meV) | Mass (mₑ) |
| --- | --- | --- |
| [0 1 0] | 2.40 | 2.5 |
| (0.53, 0.00, −0.85) | 0.30 | 20 |
| [2 0 1] | 0.10 | flat |

The band at the electrons' edge, in eV from that edge, through k = (0, 0.5, 0):

| Distance (Å⁻¹) | Along [0 −1 0] | Along [−1 0 0] | Along (0.00, −0.01, 1.00) |
| --- | --- | --- | --- |
| −0.24 | 0.2648 | 0.0850 | 0.0092 |
| −0.22 | 0.2421 | 0.0762 | 0.0090 |
| −0.20 | 0.2157 | 0.0668 | 0.0085 |
| −0.18 | 0.1866 | 0.0569 | 0.0078 |
| −0.16 | 0.1561 | 0.0470 | 0.0068 |
| −0.14 | 0.1254 | 0.0373 | 0.0057 |
| −0.12 | 0.0958 | 0.0283 | 0.0045 |
| −0.10 | 0.0686 | 0.0201 | 0.0033 |
| −0.08 | 0.0449 | 0.0131 | 0.0022 |
| −0.06 | 0.0255 | 0.0074 | 0.0012 |
| −0.04 | 0.0113 | 0.0032 | 0.0004 |
| −0.02 | 0.0026 | 0.0006 | −0.0001 |
| 0.00 | −0.0003 | −0.0003 | −0.0003 |
| 0.02 | 0.0026 | 0.0006 | −0.0001 |
| 0.04 | 0.0113 | 0.0032 | 0.0004 |
| 0.06 | 0.0255 | 0.0074 | 0.0012 |
| 0.08 | 0.0449 | 0.0131 | 0.0022 |
| 0.10 | 0.0686 | 0.0201 | 0.0033 |
| 0.12 | 0.0958 | 0.0283 | 0.0045 |
| 0.14 | 0.1254 | 0.0373 | 0.0057 |
| 0.16 | 0.1561 | 0.0470 | 0.0068 |
| 0.18 | 0.1866 | 0.0569 | 0.0078 |
| 0.20 | 0.2157 | 0.0668 | 0.0085 |
| 0.22 | 0.2421 | 0.0762 | 0.0090 |
| 0.24 | 0.2648 | 0.0850 | 0.0092 |

Its rises and masses are found in the same way.

| Along | Rise (meV) | Mass (mₑ) |
| --- | --- | --- |
| [0 −1 0] | 11.60 | 0.53 |
| [−1 0 0] | 3.50 | 1.7 |
| (0.00, −0.01, 1.00) | 0.70 | 8.7 |

### Effective masses

The mass that counts for conduction averages over every valley and band that the carriers occupy. With one time τ between collisions, σ = ne²τ/m, so the calculated σ/τ and n give the tensor 1/m without any knowledge of τ.

For holes at 300 K, BoltzTraP2 returned these densities and conductivities, with σ/τ in 10¹⁶ S/(m s):

| Fermi level into the band (eV) | Holes per cm³ | xx | xy | xz | yy | yz | zz |
| --- | --- | --- | --- | --- | --- | --- | --- |
| −0.280 | 1.31×10¹⁶ | 0.0000 | 0.0001 | 0.0000 | 0.0061 | 0.0000 | 0.0000 |
| −0.260 | 2.84×10¹⁶ | 0.0001 | 0.0001 | 0.0000 | 0.0132 | 0.0001 | 0.0001 |
| −0.240 | 6.15×10¹⁶ | 0.0001 | 0.0003 | −0.0001 | 0.0286 | 0.0001 | 0.0002 |
| −0.220 | 1.33×10¹⁷ | 0.0003 | 0.0006 | −0.0001 | 0.0620 | 0.0003 | 0.0004 |
| −0.200 | 2.89×10¹⁷ | 0.0006 | 0.0012 | −0.0003 | 0.1344 | 0.0007 | 0.0009 |
| −0.180 | 6.26×10¹⁷ | 0.0013 | 0.0027 | −0.0007 | 0.2912 | 0.0015 | 0.0019 |
| −0.160 | 1.36×10¹⁸ | 0.0028 | 0.0058 | −0.0014 | 0.6305 | 0.0032 | 0.0041 |
| −0.140 | 2.93×10¹⁸ | 0.0060 | 0.0126 | −0.0031 | 1.3637 | 0.0068 | 0.0090 |
| −0.120 | 6.34×10¹⁸ | 0.0128 | 0.0271 | −0.0066 | 2.9421 | 0.0147 | 0.0193 |
| −0.100 | 1.37×10¹⁹ | 0.0274 | 0.0582 | −0.0143 | 6.3124 | 0.0316 | 0.0414 |
| −0.080 | 2.92×10¹⁹ | 0.0579 | 0.1232 | −0.0302 | 13.3862 | 0.0668 | 0.0875 |
| −0.060 | 6.15×10¹⁹ | 0.1183 | 0.2540 | −0.0622 | 27.7036 | 0.1379 | 0.1799 |

Between those rows, the 1.0×10¹⁷ holes per cm³ of a net doping of 10¹⁷ have this σ/τ, in the same unit:

```
    0.000203     0.000430    -0.000105
    0.000430     0.046537     0.000233
   -0.000105     0.000233     0.000306
```

Dividing by ne²/mₑ = 0.2818, also in that unit, gives 1/m in 1/mₑ:

```
    0.00072     0.00153    -0.00037
    0.00153     0.16514     0.00083
   -0.00037     0.00083     0.00109
```

Its principal masses are 6.1 along [0 1 0], over 30 along (−0.53, 0.00, 0.85) and over 30 along [2 0 1]. The conductivity mass of grains side by side is their harmonic mean, 18.0 mₑ. The Fermi level lies 0.227 eV from the edge, inside the gap, where one parabolic band of free electrons would hold 3.79×10¹⁵ per cm³. The density-of-states mass is therefore (1.00×10¹⁷/3.79×10¹⁵)^(2/3) = 8.86 mₑ.

With four different tenths of the k-points left out of the fit, though never the two at the edges, the conductivity mass is 17.99, 17.97, 17.97 and 17.98. Its largest change, 0.017 mₑ, is taken as the error from the sampling.

For electrons at 300 K, BoltzTraP2 returned these densities and conductivities, with σ/τ in 10¹⁶ S/(m s):

| Fermi level into the band (eV) | Electrons per cm³ | xx | xy | xz | yy | yz | zz |
| --- | --- | --- | --- | --- | --- | --- | --- |
| −0.230 | 1.04×10¹⁶ | 0.0114 | 0.0010 | 0.0000 | 0.0544 | 0.0004 | 0.0003 |
| −0.210 | 2.24×10¹⁶ | 0.0246 | 0.0021 | 0.0000 | 0.1179 | 0.0009 | 0.0007 |
| −0.190 | 4.86×10¹⁶ | 0.0534 | 0.0045 | 0.0000 | 0.2555 | 0.0019 | 0.0016 |
| −0.170 | 1.05×10¹⁷ | 0.1157 | 0.0097 | 0.0001 | 0.5536 | 0.0042 | 0.0034 |
| −0.150 | 2.28×10¹⁷ | 0.2506 | 0.0211 | 0.0001 | 1.1992 | 0.0090 | 0.0074 |
| −0.130 | 4.94×10¹⁷ | 0.5422 | 0.0457 | 0.0003 | 2.5957 | 0.0195 | 0.0159 |
| −0.110 | 1.07×10¹⁸ | 1.1708 | 0.0987 | 0.0007 | 5.6087 | 0.0421 | 0.0344 |
| −0.090 | 2.30×10¹⁸ | 2.5173 | 0.2123 | 0.0015 | 12.0748 | 0.0901 | 0.0736 |
| −0.070 | 4.91×10¹⁸ | 5.3631 | 0.4531 | 0.0034 | 25.7966 | 0.1905 | 0.1556 |
| −0.050 | 1.03×10¹⁹ | 11.2135 | 0.9507 | 0.0077 | 54.2509 | 0.3926 | 0.3202 |
| −0.030 | 2.11×10¹⁹ | 22.6087 | 1.9309 | 0.0177 | 110.6790 | 0.7699 | 0.6268 |
| −0.010 | 4.10×10¹⁹ | 42.7730 | 3.7049 | 0.0402 | 214.2080 | 1.3922 | 1.1307 |
| +0.010 | 7.38×10¹⁹ | 73.5559 | 6.5317 | 0.0849 | 383.5890 | 2.2586 | 1.8308 |

Between those rows, the 1.0×10¹⁷ electrons per cm³ of a net doping of 10¹⁷ have this σ/τ, in the same unit:

```
    0.1098     0.0092     0.0001
    0.0092     0.5254     0.0040
    0.0001     0.0040     0.0032
```

Dividing by ne²/mₑ = 0.2818, also in that unit, gives 1/m in 1/mₑ:

```
    0.390     0.033     0.000
    0.033     1.865     0.014
    0.000     0.014     0.011
```

Its principal masses are 0.54 along [0 1 0], 2.6 along [1 0 0] and over 30 along (0.00, −0.01, 1.00). The conductivity mass of grains side by side is their harmonic mean, 1.32 mₑ. The Fermi level lies 0.171 eV from the edge, inside the gap, where one parabolic band of free electrons would hold 3.32×10¹⁶ per cm³. The density-of-states mass is therefore (1.00×10¹⁷/3.32×10¹⁶)^(2/3) = 2.09 mₑ.

With four different tenths of the k-points left out of the fit, though never the two at the edges, the conductivity mass is 1.324, 1.324, 1.324 and 1.324. Its largest change, 3.0×10⁻⁴ mₑ, is taken as the error from the sampling. BoltzTraP2's four fits and sums, for both carriers, took 12 s on 4 CPUs (AMD EPYC).

Hotter carriers reach further from the edge, where a band is no longer a parabola and other valleys begin:

| Carriers | T (K) | Lightest | Middle | Heaviest | Conductivity mass | Density-of-states mass |
| --- | --- | --- | --- | --- | --- | --- |
| holes | 300 | 6.05 | over 30 | over 30 | 18.0 | 8.86 |
| holes | 600 | 11.4 | over 30 | over 30 | over 30 | 5.81 |
| holes | 900 | 17.0 | over 30 | over 30 | over 30 | 4.33 |
| electrons | 300 | 0.536 | 2.57 | over 30 | 1.32 | 2.09 |
| electrons | 600 | 0.578 | 3.83 | over 30 | 1.50 | 1.84 |
| electrons | 900 | 0.646 | 5.13 | over 30 | 1.71 | 1.66 |

### The undoped crystal

A band holds carriers as N = 2(m kT/2πħ²)^(3/2) levels at its edge would, with m the density-of-states mass above. Heat then excites nᵢ = √(N_c N_v) exp(−E_g/2kT) of each kind. The gap is 2.999 + 2.818 = 5.817 eV, with the correction from the dielectric-dependent hybrid of r²SCAN, and is kept at its value for atoms at rest. Hybrids differ in how much exact exchange they mix in, and so in the gap. In the calculation of this polymorph's optics, HSE06 widens it by 3.948 − 3.041 = 0.907 eV. That would multiply nᵢ at 300 K by exp((2.818 − 0.907) eV/2kT), which is about 1.1×10¹⁶, and shows how uncertain nᵢ is.

| T (K) | N_c (per cm³) | N_v (per cm³) | E_g/2kT | nᵢ (per cm³) | Fermi level above the valence top (eV) |
| --- | --- | --- | --- | --- | --- |
| 300 | 7.56×10¹⁹ | 6.62×10²⁰ | 112.50 | 3.10×10⁻²⁹ | 2.936 |
| 600 | 1.76×10²⁰ | 9.93×10²⁰ | 56.25 | 1.56×10⁻⁴ | 2.953 |
| 900 | 2.78×10²⁰ | 1.18×10²¹ | 37.50 | 29600 | 2.964 |

### The Hall effect

With one kind of carrier alone, a Hall measurement gives n/r in place of the carriers' density n. With one time between collisions, the factor r is 1 for a single parabolic band, and departs from it where bands are warped or where light and heavy carriers conduct together. The sums were taken on a mesh of 55×49×45. For each carrier, S is the sum of v²(−∂f/∂E) along an axis, in 1/mₑ, and A is that of the slopes times the band's curvature in the plane of two axes, in 1/mₑ². For a field along axis 3, r₃ = A₁₂/(S₁S₂), and likewise for the others. None is given where the carriers would have to move along an axis with a mass over 3, since they would hop. A time that changes with energy would raise r. The fit and these sums took 5 s on 16 CPUs (Intel Xeon).

For electrons, axes 1, 2 and 3 lie along [0 −1 0], [−1 0 0] and (0.00, −0.01, 1.00).

| T (K) | Per cm³ | S₁ | S₂ | S₃ | A₂₃ | A₁₃ | A₁₂ | r₃ |
| --- | --- | --- | --- | --- | --- | --- | --- | --- |
| 300 | 10¹⁷ | 1.865 | 0.3889 | 0.01136 | 0.006403 | 0.009641 | 0.7116 | 0.98 |
| 300 | 10¹⁹ | 1.863 | 0.3843 | 0.01090 | 0.006148 | 0.008649 | 0.7014 | 0.98 |
| 300 | 10²⁰ | 1.837 | 0.3394 | 0.008145 | 0.004576 | 0.002192 | 0.6004 | 0.96 |
| 600 | 10¹⁷ | 1.730 | 0.2608 | 0.008706 | 0.005012 | −0.004552 | 0.4132 | 0.92 |
| 600 | 10¹⁹ | 1.726 | 0.2577 | 0.008645 | 0.004980 | −0.004890 | 0.4060 | 0.91 |
| 600 | 10²⁰ | 1.694 | 0.2300 | 0.008297 | 0.004812 | −0.007763 | 0.3410 | 0.88 |
| 900 | 10¹⁷ | 1.548 | 0.1950 | 0.009789 | 0.005758 | −0.01420 | 0.2462 | 0.82 |
| 900 | 10¹⁹ | 1.544 | 0.1931 | 0.009802 | 0.005769 | −0.01445 | 0.2414 | 0.81 |
| 900 | 10²⁰ | 1.504 | 0.1763 | 0.01000 | 0.005916 | −0.01674 | 0.1994 | 0.75 |

### Limits

A mass's error bar is its largest change when a tenth of the k-points is left out of the fit. That covers the sampling alone, and not the functional or the model. Along (0.00, −0.01, 1.00) the electrons' mass is over 3, so their motion that way would be by hopping, and band transport's values along it aren't to be believed. No Boltzmann mobility is given for holes. The holes' conductivity mass is over 3 electron masses, so they would go only about an atomic spacing between collisions, and band transport doesn't describe them. No Boltzmann mobility is given for electrons. It would need the static permittivity and the elastic constants of this cell from DFT. Whether the crystal can be doped is a question for its defects.

## Thermoelectric transport in Cs8Na8LiGaCuAgCl20 (S353)

The bands are VASP's, in r²SCAN, with a Hubbard U where the polymorph has one.

The values are those of state S353, which stands for the polymorph. The bands, and any rates of scattering, are those of the calculation of the carriers.

### From the bands alone

The Seebeck coefficient S is the mean entropy that a carrier takes with it, over its charge. It depends on how the time between collisions changes with energy, and not on its size, so with few carriers, all of one kind, the bands nearly settle it. Rigid bands are filled to each doping. Two simple models show how much it hangs on the scattering: one time for all carriers, and a rate in proportion to the density of states, as sound waves give. σ/τ is the conductivity for each second of that one time. A mean S is tr(σS)/tr σ, in which each direction counts by its conductivity, so off-diagonal terms can put it outside the three entries shown. The second model's rate can turn the sign of S, which is that model's doing and no prediction. Where heat excites about as many carriers as the doping gives, electrons and holes cancel in S, which then hangs on the gap and on the ratio of their times.

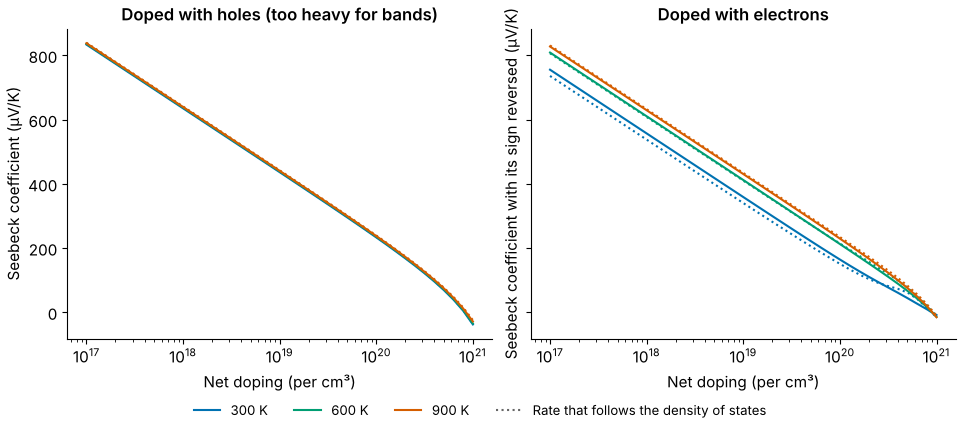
The Seebeck coefficient of Cs8Na8LiGaCuAgCl20 (S353) from its bands alone, for grains side by side. Solid lines give every carrier the same time between collisions, and dotted ones a rate of scattering in proportion to the density of states. Where the carriers are too heavy for bands, the values are only formal.

With holes, which are too heavy for band transport, so that these are formal values, BoltzTraP2's sums give the following, with S in μV/K:

| T (K) | Net doping per cm³ | Fermi level into the band (eV) | S xx | S yy | S zz | Mean S | Mean S in the second model | σ/τ (S/(m s)) |
| --- | --- | --- | --- | --- | --- | --- | --- | --- |
| 300 | 10¹⁷ | −0.227 | +811 | +834 | +828 | +834 | +836 | 1.57×10¹⁴ |
| 300 | 3×10¹⁷ | −0.199 | +716 | +740 | +733 | +739 | +741 | 4.70×10¹⁴ |
| 300 | 10¹⁸ | −0.168 | +612 | +636 | +629 | +635 | +638 | 1.57×10¹⁵ |
| 300 | 3×10¹⁸ | −0.139 | +518 | +541 | +535 | +541 | +543 | 4.70×10¹⁵ |
| 300 | 10¹⁹ | −0.108 | +414 | +437 | +431 | +437 | +439 | 1.56×10¹⁶ |
| 300 | 3×10¹⁹ | −0.079 | +318 | +341 | +335 | +341 | +343 | 4.63×10¹⁶ |
| 300 | 10²⁰ | −0.047 | +211 | +234 | +230 | +233 | +236 | 1.48×10¹⁷ |
| 300 | 3×10²⁰ | −0.013 | +107 | +127 | +128 | +127 | +129 | 3.92×10¹⁷ |
| 300 | 10²¹ | +0.042 | −47 | −38 | −19 | −38 | −35 | 6.28×10¹⁷ |
| 600 | 10¹⁷ | −0.476 | +832 | +836 | +839 | +836 | +838 | 8.36×10¹³ |
| 600 | 3×10¹⁷ | −0.419 | +737 | +742 | +744 | +742 | +743 | 2.51×10¹⁴ |
| 600 | 10¹⁸ | −0.357 | +633 | +638 | +640 | +638 | +639 | 8.35×10¹⁴ |
| 600 | 3×10¹⁸ | −0.300 | +539 | +543 | +545 | +543 | +545 | 2.50×10¹⁵ |
| 600 | 10¹⁹ | −0.237 | +435 | +439 | +441 | +439 | +441 | 8.31×10¹⁵ |
| 600 | 3×10¹⁹ | −0.180 | +339 | +343 | +346 | +343 | +345 | 2.46×10¹⁶ |
| 600 | 10²⁰ | −0.115 | +233 | +236 | +239 | +236 | +237 | 7.86×10¹⁶ |
| 600 | 3×10²⁰ | −0.051 | +129 | +129 | +134 | +129 | +131 | 2.06×10¹⁷ |
| 600 | 10²¹ | +0.051 | −2 | −35 | −26 | −35 | −31 | 3.33×10¹⁷ |
| 900 | 10¹⁷ | −0.727 | +869 | +838 | +841 | +838 | +840 | 5.58×10¹³ |
| 900 | 3×10¹⁷ | −0.642 | +775 | +743 | +746 | +743 | +745 | 1.67×10¹⁴ |
| 900 | 10¹⁸ | −0.548 | +671 | +639 | +642 | +640 | +641 | 5.57×10¹⁴ |
| 900 | 3×10¹⁸ | −0.463 | +576 | +545 | +548 | +545 | +546 | 1.67×10¹⁵ |
| 900 | 10¹⁹ | −0.369 | +472 | +441 | +443 | +441 | +442 | 5.54×10¹⁵ |
| 900 | 3×10¹⁹ | −0.283 | +378 | +345 | +348 | +345 | +347 | 1.64×10¹⁶ |
| 900 | 10²⁰ | −0.186 | +274 | +237 | +241 | +238 | +239 | 5.24×10¹⁶ |
| 900 | 3×10²⁰ | −0.090 | +180 | +131 | +135 | +132 | +134 | 1.37×10¹⁷ |
| 900 | 10²¹ | +0.057 | +125 | −29 | −23 | −28 | −24 | 2.28×10¹⁷ |

With four different tenths of the k-points left out of the fit, the mean S at 300 K and 10¹⁹ holes per cm³ is +436.6, +436.6, +436.5 and +436.5.

With electrons, BoltzTraP2's sums give the following, with S in μV/K:

| T (K) | Net doping per cm³ | Fermi level into the band (eV) | S xx | S yy | S zz | Mean S | Mean S in the second model | σ/τ (S/(m s)) |
| --- | --- | --- | --- | --- | --- | --- | --- | --- |
| 300 | 10¹⁷ | −0.171 | −729 | −762 | −703 | −756 | −736 | 2.13×10¹⁵ |
| 300 | 3×10¹⁷ | −0.143 | −634 | −667 | −608 | −661 | −641 | 6.38×10¹⁵ |
| 300 | 10¹⁸ | −0.112 | −531 | −564 | −505 | −557 | −538 | 2.13×10¹⁶ |
| 300 | 3×10¹⁸ | −0.083 | −436 | −469 | −411 | −463 | −443 | 6.38×10¹⁶ |
| 300 | 10¹⁹ | −0.051 | −332 | −365 | −308 | −359 | −340 | 2.12×10¹⁷ |
| 300 | 3×10¹⁹ | −0.020 | −236 | −272 | −218 | −265 | −248 | 6.32×10¹⁷ |
| 300 | 10²⁰ | +0.022 | −130 | −171 | −134 | −164 | −151 | 2.05×10¹⁸ |
| 300 | 3×10²⁰ | +0.081 | −32 | −87 | −95 | −81 | −84 | 5.65×10¹⁸ |
| 300 | 10²¹ | +0.265 | −29 | +13 | −79 | +8 | +15 | 1.13×10¹⁹ |
| 600 | 10¹⁷ | −0.387 | −771 | −815 | −838 | −809 | −807 | 1.88×10¹⁵ |
| 600 | 3×10¹⁷ | −0.330 | −677 | −720 | −743 | −714 | −712 | 5.63×10¹⁵ |
| 600 | 10¹⁸ | −0.267 | −573 | −616 | −640 | −611 | −608 | 1.88×10¹⁶ |
| 600 | 3×10¹⁸ | −0.210 | −478 | −522 | −545 | −516 | −514 | 5.63×10¹⁶ |
| 600 | 10¹⁹ | −0.147 | −374 | −418 | −443 | −412 | −410 | 1.87×10¹⁷ |
| 600 | 3×10¹⁹ | −0.088 | −279 | −323 | −352 | −317 | −316 | 5.58×10¹⁷ |
| 600 | 10²⁰ | −0.016 | −173 | −218 | −261 | −213 | −214 | 1.82×10¹⁸ |
| 600 | 3×10²⁰ | +0.068 | −77 | −119 | −196 | −115 | −124 | 5.04×10¹⁸ |
| 600 | 10²¹ | +0.266 | −22 | +19 | −66 | +14 | +12 | 9.90×10¹⁸ |
| 900 | 10¹⁷ | −0.615 | −799 | −831 | −897 | −828 | −831 | 1.65×10¹⁵ |
| 900 | 3×10¹⁷ | −0.530 | −705 | −736 | −802 | −733 | −736 | 4.94×10¹⁵ |
| 900 | 10¹⁸ | −0.436 | −601 | −633 | −698 | −629 | −633 | 1.65×10¹⁶ |
| 900 | 3×10¹⁸ | −0.351 | −506 | −538 | −604 | −535 | −538 | 4.93×10¹⁶ |
| 900 | 10¹⁹ | −0.257 | −402 | −434 | −501 | −431 | −434 | 1.64×10¹⁷ |
| 900 | 3×10¹⁹ | −0.169 | −307 | −339 | −407 | −335 | −339 | 4.89×10¹⁷ |
| 900 | 10²⁰ | −0.067 | −203 | −232 | −306 | −230 | −234 | 1.59×10¹⁸ |
| 900 | 3×10²⁰ | +0.047 | −108 | −130 | −215 | −128 | −135 | 4.38×10¹⁸ |
| 900 | 10²¹ | +0.269 | −20 | +20 | −57 | +15 | +10 | 8.39×10¹⁸ |

With four different tenths of the k-points left out of the fit, the mean S at 300 K and 10¹⁹ electrons per cm³ is −359.0, −359.1, −359.0 and −359.0.

### Limits

The error bar on a Seebeck coefficient from the bands alone is its largest change when a tenth of the k-points is left out of the fit. That covers the sampling alone, and not the functional or the model. Along (0.00, −0.01, 1.00) the electrons' mass is over 3, so their motion that way would be by hopping, and band transport's values along it aren't to be believed. No power factor is given for holes. The holes' conductivity mass is over 3 electron masses, so they would go only about an atomic spacing between collisions, and band transport doesn't describe them. No power factor is given for electrons. It would need the static permittivity and the elastic constants of this cell from DFT. The holes are so heavy that they may hop, and the Seebeck coefficient of a band then doesn't apply. The bands are taken as rigid, and as they are at 0 K. Whether the crystal can be doped so far, or survives these temperatures, isn't decided here.
